# Simulated properties of Co12PbO19, polymorph S6 (part 2 of 2)

The nominal charges in Co12PbO19 are Co +3, Pb +2 and O -2. A structure search gave the polymorphs and their orderings their names. “The learned potential” is the interatomic potential of that search. PET-MAD and PET-OMat are open learned potentials, and are named wherever they're used. Our DFT code, like VASP, is a plane-wave DFT code. These logs supplement a report on the compound, whose other calculations supply the inputs that aren't derived here.

S6, an ordered state, as partly relaxed in r²SCAN+rVV10 with no U, in fractional coordinates:
P1; a 5.603, b 5.640, c 22.084, α 95.0, β 90.0, γ 119.8
Co 0.107 0.884 0.914
Co 0.885 0.440 0.401
Co 0.670 0.509 0.187
Co 0.228 0.623 0.702
Co 0.153 0.473 0.107
Co 0.670 0.009 0.187
Co 0.226 0.121 0.702
Co 0.743 0.654 0.781
Co 0.170 0.010 0.187
Co 0.726 0.121 0.702
Co 0.867 0.903 0.320
Co 0.090 0.349 0.835
Co 0.387 0.440 0.401
Co 0.607 0.884 0.914
Co 0.607 0.384 0.914
Co 0.528 0.225 0.294
Co 0.126 0.421 0.993
Co 0.366 0.899 0.565
Co 0.189 0.548 0.267
Co 0.416 0.002 0.808
Co 0.900 0.968 0.481
Co 0.042 0.250 0.600
Co 0.474 0.113 0.051
Co 0.388 0.945 0.402
Pb 0.695 0.556 0.581
Pb 0.805 0.779 0.050
O 0.559 0.787 0.443
O 0.451 0.072 0.959
O 0.066 0.301 0.442
O 0.851 0.305 0.050
O 0.942 0.054 0.957
O 0.690 0.103 0.350
O 0.763 0.695 0.868
O 0.564 0.296 0.444
O 0.735 0.072 0.546
O 0.284 0.736 0.050
O 0.071 0.310 0.748
O 0.366 0.348 0.238
O 0.984 0.138 0.143
O 0.901 0.969 0.652
O 0.279 0.175 0.863
O 0.690 0.547 0.349
O 0.060 0.787 0.442
O 0.467 0.579 0.957
O 0.280 0.730 0.863
O 0.244 0.102 0.350
O 0.189 0.546 0.557
O 0.286 0.305 0.050
O 0.553 0.275 0.753
O 0.847 0.863 0.233
O 0.813 0.348 0.238
O 0.555 0.829 0.753
O 0.367 0.903 0.238
O 0.105 0.828 0.753
O 0.385 0.938 0.657
O 0.896 0.416 0.654
O 0.986 0.666 0.144
O 0.493 0.156 0.141
O 0.352 0.416 0.654
O 0.511 0.666 0.144
O 0.211 0.590 0.355
O 0.727 0.176 0.863
O 0.168 0.071 0.546
O 0.942 0.579 0.957
Co has 4 to 6 O at 1.72–2.02 Å; Pb has 3 or 12 O at 2.37–2.85 Å (uncounted ones from 2.85).
By those neighbours, the Co polyhedra share corners, edges and faces with one another and form a three-dimensional network; the Pb polyhedra share corners with one another and form isolated groups and sheets. All the bonds between cations and anions together form a three-dimensional network.

A calculation below may use another cell or other axes, or relax the structure again.

## Valence photoemission of Co12PbO19, polymorph S6

An X-ray ejects a valence electron from close to a nucleus, where its orbital is much as in the free atom. So the spectrum is the density of filled states, with each element's s, p, d and f parts weighted by that atomic shell's cross-section: I(E) = Σ (σ/s) × D(E), with s the share that is explained below. The weights fall at different rates as the photons harden, so two photon energies tell the orbitals apart.

The states are from r²SCAN, at a cutoff of 500 eV, on the structure that r²SCAN+rVV10 relaxed, and are repeated in LAK, a meta-GGA of another design, for an error bar. Their energies are Kohn–Sham levels, which put localised bands at too small a binding energy. Spin–orbit splitting, satellites, lifetimes and the angle of emission are left out. Spectra are broadened to 0.6 eV at half height.

A cross-section is for a whole electron, while D(E) counts only the part of each state that lies inside the atoms' spheres. So each cross-section is divided by the share of the free atom's orbital that lies inside the same sphere. That is rough where the share is small, as for a cation's empty outer shells.

Nothing bound by more than 34 eV is shown.

Polymorph S6 has the space group P1 and 64 atoms in its cell. Taken as metals: Co12PbO19, PbO2. Within 0.1 Å S6 has the symmetry Cm, so small splittings between sites which that makes alike may be left over from the relaxation. PbO2 is taken as a metal, but on the k-mesh of its core levels has 0.38 eV between its filled and empty levels. Its zero, and any shift between it and another phase, is unsure by about that much, which ± leaves out.

Spins in S6 are parallel (ferromagnetic), as relaxed, which need not be the lowest order; in Co3O4 are parallel (ferromagnetic), as relaxed, which need not be the lowest order. No phase here has a Hubbard U.

For reference, Co2O3, Co3O4 and PbO2 are relaxed in r²SCAN+rVV10 with no U and put through the same calculation. They made up the lowest mixture of competing phases at 0 K in the learned potential of the structure search. DFT may favour another mixture, so a sample that split could hold other phases, with other spectra.

The cross-sections are calculated for free atoms in their ground configurations, in the Hartree–Fock–Slater model, without relativity. For each electron of a shell l they are σ = (4π²αω/3)[l R(l − 1)² + (l + 1) R(l + 1)²]/(2l + 1), with R the radial dipole integral to the continuum. Each orbital is given the cross-section of the element's outermost shell of that kind. Where the filled s or p shell beneath is in the valence too, states within 6 eV of that deep band's peak are given the deep shell's cross-section instead. A d or f part with no such shell in the valence is mostly the neighbours' tails, and gets no weight.

| Shell | Level in the free atom (eV) | Barns per electron at 1.5 keV | Barns per electron at 6 keV | Radius set for the sphere (Å) | Share inside it |
| --- | --- | --- | --- | --- | --- |
| O 2s | -29.2 | 934 | 18.3 | 0.85 | 0.85 |
| O 2p | -14.2 | 63.5 | 0.31 | 0.85 | 0.778 |
| Co 4s | -7.7 | 350 | 17.8 | 1.26 | 0.376 |
| Co 4p | -3.7 | 93.3 | 1.74 | 1.26 | 0.116 |
| Co 3d | -14.2 | 506 | 2.09 | 1.26 | 0.975 |
| Pb 6s | -12.1 | 567 | 44.1 | 1.45 | 0.658 |
| Pb 5d | -30.8 | 3830 | 153 | 1.45 | 0.992 |
| Pb 6p | -5.8 | 339 | 24.6 | 1.45 | 0.385 |

### Co12PbO19, polymorph S6

In r²SCAN, on a 6×6×2 mesh, the Fermi level is at 6.3224 eV. The settings and the last cycles are below, and then, as a sample of VASP's projections, those of the highest filled band of spin up at the first k-point. The atoms are 38 O, 24 Co, 2 Pb, in that order.

```
ENCUT = 500
ISMEAR = 0
SIGMA = 0.1
ISPIN = 2
METAGGA = R2SCAN
LORBIT = 1
RWIGS = 0.85 1.26 1.45

       N       E                     dE             d eps       ncg     rms          rms(c)
DAV:  34    -0.768206274042E+03   -0.11218E-03   -0.72757E-04 83925   0.256E-01    0.144E-01
DAV:  35    -0.768206333845E+03   -0.59803E-04   -0.72950E-05 39885   0.186E-01
   1 F= -.76820633E+03 E0= -.76817817E+03  d E =-.563326E-01  mag=    21.9958

band   345 # energy    5.95497042 # occ.  0.99999990
ion      s     py     pz     px    dxy    dyz    dz2    dxz  x2-y2  fy3x2   fxyz   fyz2    fz3   fxz2   fzx2    fx3    tot
    1  0.000  0.000  0.003  0.000  0.000  0.000  0.000  0.000  0.000  0.000  0.000  0.000  0.000  0.000  0.000  0.000  0.004
    2  0.000  0.000  0.000  0.000  0.000  0.000  0.000  0.000  0.000  0.000  0.000  0.000  0.000  0.000  0.000  0.000  0.000
    3  0.000  0.002  0.004  0.000  0.000  0.000  0.000  0.000  0.000  0.000  0.000  0.000  0.000  0.000  0.000  0.000  0.007
    4  0.000  0.000  0.000  0.000  0.000  0.000  0.000  0.000  0.000  0.000  0.000  0.000  0.000  0.000  0.000  0.000  0.000
    5  0.000  0.000  0.002  0.000  0.000  0.000  0.000  0.000  0.000  0.000  0.000  0.000  0.000  0.000  0.000  0.000  0.003
    6  0.000  0.000  0.000  0.000  0.000  0.000  0.000  0.000  0.000  0.000  0.000  0.000  0.000  0.000  0.000  0.000  0.001
    7  0.000  0.000  0.003  0.000  0.000  0.000  0.000  0.000  0.000  0.000  0.000  0.000  0.000  0.000  0.000  0.000  0.003
    8  0.000  0.000  0.008  0.000  0.000  0.000  0.000  0.000  0.000  0.000  0.000  0.000  0.000  0.000  0.000  0.000  0.008
    9  0.000  0.003  0.008  0.000  0.000  0.000  0.000  0.000  0.000  0.000  0.000  0.000  0.000  0.000  0.000  0.000  0.011
   10  0.000  0.000  0.000  0.000  0.000  0.000  0.000  0.000  0.000  0.000  0.000  0.000  0.000  0.000  0.000  0.000  0.000
   11  0.000  0.000  0.004  0.000  0.000  0.000  0.000  0.000  0.000  0.000  0.000  0.000  0.000  0.000  0.000  0.000  0.005
   12  0.000  0.000  0.000  0.000  0.000  0.000  0.000  0.000  0.000  0.000  0.000  0.000  0.000  0.000  0.000  0.000  0.001
   13  0.000  0.000  0.003  0.000  0.000  0.000  0.000  0.000  0.000  0.000  0.000  0.000  0.000  0.000  0.000  0.000  0.004
   14  0.000  0.016  0.008  0.000  0.000  0.000  0.000  0.000  0.000  0.000  0.000  0.000  0.000  0.000  0.000  0.000  0.025
   15  0.000  0.000  0.002  0.000  0.000  0.000  0.000  0.000  0.000  0.000  0.000  0.000  0.000  0.000  0.000  0.000  0.002
   16  0.000  0.000  0.000  0.000  0.000  0.000  0.000  0.000  0.000  0.000  0.000  0.000  0.000  0.000  0.000  0.000  0.001
   17  0.000  0.000  0.003  0.000  0.000  0.000  0.000  0.000  0.000  0.000  0.000  0.000  0.000  0.000  0.000  0.000  0.004
   18  0.000  0.000  0.002  0.000  0.000  0.000  0.000  0.000  0.000  0.000  0.000  0.000  0.000  0.000  0.000  0.000  0.002
   19  0.000  0.002  0.003  0.000  0.000  0.000  0.000  0.000  0.000  0.000  0.000  0.000  0.000  0.000  0.000  0.000  0.005
   20  0.000  0.000  0.000  0.000  0.000  0.000  0.000  0.000  0.000  0.000  0.000  0.000  0.000  0.000  0.000  0.000  0.001
   21  0.000  0.002  0.006  0.000  0.000  0.000  0.000  0.000  0.000  0.000  0.000  0.000  0.000  0.000  0.000  0.000  0.007
   22  0.000  0.000  0.000  0.000  0.000  0.000  0.000  0.000  0.000  0.000  0.000  0.000  0.000  0.000  0.000  0.000  0.000
   23  0.000  0.006  0.007  0.000  0.000  0.000  0.000  0.000  0.000  0.000  0.000  0.000  0.000  0.000  0.000  0.000  0.013
   24  0.000  0.000  0.000  0.000  0.000  0.000  0.000  0.000  0.000  0.000  0.000  0.000  0.000  0.000  0.000  0.000  0.000
   25  0.000  0.000  0.000  0.000  0.000  0.000  0.000  0.000  0.000  0.000  0.000  0.000  0.000  0.000  0.000  0.000  0.001
   26  0.000  0.000  0.007  0.001  0.000  0.000  0.000  0.000  0.000  0.000  0.000  0.000  0.000  0.000  0.000  0.000  0.008
   27  0.000  0.000  0.000  0.000  0.000  0.000  0.000  0.000  0.000  0.000  0.000  0.000  0.000  0.000  0.000  0.000  0.000
   28  0.000  0.000  0.007  0.001  0.000  0.000  0.000  0.000  0.000  0.000  0.000  0.000  0.000  0.000  0.000  0.000  0.009
   29  0.001  0.000  0.005  0.000  0.000  0.000  0.000  0.000  0.000  0.000  0.000  0.000  0.000  0.000  0.000  0.000  0.006
   30  0.000  0.002  0.007  0.002  0.000  0.000  0.000  0.000  0.000  0.000  0.000  0.000  0.000  0.000  0.000  0.000  0.011
   31  0.000  0.000  0.003  0.000  0.000  0.000  0.000  0.000  0.000  0.000  0.000  0.000  0.000  0.000  0.000  0.000  0.004
   32  0.000  0.000  0.001  0.000  0.000  0.000  0.000  0.000  0.000  0.000  0.000  0.000  0.000  0.000  0.000  0.000  0.001
   33  0.000  0.002  0.007  0.002  0.000  0.000  0.000  0.000  0.000  0.000  0.000  0.000  0.000  0.000  0.000  0.000  0.011
   34  0.000  0.000  0.003  0.000  0.000  0.000  0.000  0.000  0.000  0.000  0.000  0.000  0.000  0.000  0.000  0.000  0.004
   35  0.000  0.000  0.000  0.000  0.000  0.000  0.000  0.000  0.000  0.000  0.000  0.000  0.000  0.000  0.000  0.000  0.000
   36  0.000  0.000  0.002  0.000  0.000  0.000  0.000  0.000  0.000  0.000  0.000  0.000  0.000  0.000  0.000  0.000  0.003
   37  0.000  0.003  0.008  0.000  0.000  0.000  0.000  0.000  0.000  0.000  0.000  0.000  0.000  0.000  0.000  0.000  0.011
   38  0.000  0.000  0.001  0.000  0.000  0.000  0.000  0.000  0.000  0.000  0.000  0.000  0.000  0.000  0.000  0.000  0.002
   39  0.001  0.000  0.000  0.000  0.002  0.000  0.020  0.001  0.001  0.000  0.000  0.000  0.000  0.000  0.000  0.000  0.024
   40  0.001  0.000  0.000  0.000  0.000  0.002  0.008  0.000  0.000  0.000  0.000  0.000  0.000  0.000  0.000  0.000  0.011
   41  0.000  0.000  0.000  0.000  0.000  0.002  0.015  0.000  0.002  0.000  0.000  0.000  0.000  0.000  0.000  0.000  0.020
   42  0.003  0.000  0.000  0.000  0.000  0.005  0.074  0.000  0.028  0.000  0.000  0.000  0.000  0.000  0.000  0.000  0.109
   43  0.000  0.000  0.000  0.000  0.000  0.000  0.022  0.000  0.000  0.000  0.000  0.000  0.000  0.000  0.000  0.000  0.022
   44  0.000  0.000  0.000  0.000  0.001  0.000  0.014  0.001  0.001  0.000  0.000  0.000  0.000  0.000  0.000  0.000  0.019
   45  0.001  0.000  0.000  0.000  0.021  0.009  0.125  0.004  0.020  0.000  0.000  0.000  0.000  0.000  0.000  0.000  0.179
   46  0.002  0.000  0.000  0.000  0.000  0.000  0.010  0.000  0.000  0.000  0.000  0.000  0.000  0.000  0.000  0.000  0.012
   47  0.000  0.000  0.000  0.000  0.001  0.000  0.014  0.001  0.001  0.000  0.000  0.000  0.000  0.000  0.000  0.000  0.018
   48  0.001  0.000  0.000  0.000  0.020  0.008  0.122  0.004  0.019  0.000  0.000  0.000  0.000  0.000  0.000  0.000  0.174
   49  0.000  0.000  0.000  0.000  0.000  0.000  0.001  0.000  0.001  0.000  0.000  0.000  0.000  0.000  0.000  0.000  0.002
   50  0.001  0.000  0.000  0.000  0.000  0.000  0.006  0.000  0.000  0.000  0.000  0.000  0.000  0.000  0.000  0.000  0.008
   51  0.001  0.000  0.000  0.000  0.000  0.001  0.008  0.000  0.000  0.000  0.000  0.000  0.000  0.000  0.000  0.000  0.011
   52  0.001  0.000  0.000  0.000  0.002  0.000  0.021  0.001  0.001  0.000  0.000  0.000  0.000  0.000  0.000  0.000  0.025
   53  0.001  0.000  0.000  0.000  0.000  0.000  0.016  0.000  0.001  0.000  0.000  0.000  0.000  0.000  0.000  0.000  0.018
   54  0.000  0.000  0.000  0.000  0.000  0.000  0.000  0.000  0.001  0.000  0.000  0.000  0.000  0.000  0.000  0.000  0.001
   55  0.000  0.000  0.000  0.000  0.000  0.000  0.017  0.000  0.000  0.000  0.000  0.000  0.000  0.000  0.000  0.000  0.017
   56  0.000  0.000  0.000  0.000  0.000  0.000  0.006  0.000  0.006  0.000  0.000  0.000  0.000  0.000  0.000  0.000  0.013
   57  0.000  0.000  0.000  0.000  0.000  0.000  0.000  0.000  0.000  0.000  0.000  0.000  0.000  0.000  0.000  0.000  0.001
   58  0.001  0.000  0.002  0.000  0.000  0.000  0.004  0.000  0.000  0.001  0.000  0.000  0.000  0.000  0.000  0.000  0.008
   59  0.000  0.000  0.000  0.000  0.000  0.005  0.002  0.000  0.003  0.000  0.000  0.000  0.000  0.000  0.000  0.000  0.011
   60  0.002  0.000  0.003  0.000  0.000  0.008  0.007  0.000  0.007  0.001  0.000  0.000  0.001  0.000  0.000  0.000  0.028
   61  0.000  0.000  0.000  0.000  0.000  0.000  0.000  0.000  0.000  0.000  0.000  0.000  0.000  0.000  0.000  0.000  0.000
   62  0.000  0.000  0.000  0.000  0.000  0.000  0.019  0.000  0.001  0.000  0.000  0.000  0.000  0.000  0.000  0.000  0.021
   63  0.000  0.000  0.002  0.000  0.000  0.000  0.000  0.000  0.000  0.000  0.000  0.000  0.000  0.000  0.000  0.000  0.003
   64  0.000  0.000  0.003  0.000  0.000  0.000  0.000  0.000  0.000  0.000  0.000  0.000  0.000  0.000  0.000  0.000  0.004
tot    0.021  0.044  0.130  0.008  0.047  0.045  0.532  0.013  0.091  0.003  0.000  0.000  0.002  0.000  0.000  0.000  0.936
```

In LAK, on a 6×6×2 mesh, the Fermi level is at 6.5708 eV. The settings and the last cycles are below, and then, as a sample of VASP's projections, those of the highest filled band of spin up at the first k-point. The atoms are 38 O, 24 Co, 2 Pb, in that order.

```
ENCUT = 500
ISMEAR = 0
SIGMA = 0.1
ISPIN = 2
METAGGA = LAK
LORBIT = 1
RWIGS = 0.85 1.26 1.45

       N       E                     dE             d eps       ncg     rms          rms(c)
DAV:  42    -0.496895524039E+02   -0.10306E-03   -0.28397E-04 53115   0.229E-01    0.282E-02
DAV:  43    -0.496894928812E+02    0.59523E-04   -0.36204E-04 44745   0.258E-01
   1 F= -.49689493E+02 E0= -.49655828E+02  d E =-.673302E-01  mag=    24.1335

band   347 # energy    6.56910597 # occ.  0.50931739
ion      s     py     pz     px    dxy    dyz    dz2    dxz  x2-y2  fy3x2   fxyz   fyz2    fz3   fxz2   fzx2    fx3    tot
    1  0.000  0.000  0.000  0.000  0.000  0.000  0.000  0.000  0.000  0.000  0.000  0.000  0.000  0.000  0.000  0.000  0.000
    2  0.000  0.000  0.000  0.000  0.000  0.000  0.000  0.000  0.000  0.000  0.000  0.000  0.000  0.000  0.000  0.000  0.000
    3  0.000  0.000  0.000  0.000  0.000  0.000  0.000  0.000  0.000  0.000  0.000  0.000  0.000  0.000  0.000  0.000  0.000
    4  0.000  0.001  0.000  0.004  0.000  0.000  0.000  0.000  0.000  0.000  0.000  0.000  0.000  0.000  0.000  0.000  0.005
    5  0.001  0.008  0.038  0.000  0.000  0.000  0.000  0.000  0.000  0.000  0.000  0.000  0.000  0.000  0.000  0.000  0.047
    6  0.000  0.000  0.000  0.000  0.000  0.000  0.000  0.000  0.000  0.000  0.000  0.000  0.000  0.000  0.000  0.000  0.000
    7  0.000  0.000  0.000  0.000  0.000  0.000  0.000  0.000  0.000  0.000  0.000  0.000  0.000  0.000  0.000  0.000  0.000
    8  0.000  0.000  0.000  0.000  0.000  0.000  0.000  0.000  0.000  0.000  0.000  0.000  0.000  0.000  0.000  0.000  0.000
    9  0.000  0.000  0.000  0.000  0.000  0.000  0.000  0.000  0.000  0.000  0.000  0.000  0.000  0.000  0.000  0.000  0.000
   10  0.000  0.005  0.000  0.000  0.000  0.000  0.000  0.000  0.000  0.000  0.000  0.000  0.000  0.000  0.000  0.000  0.005
   11  0.000  0.000  0.000  0.000  0.000  0.000  0.000  0.000  0.000  0.000  0.000  0.000  0.000  0.000  0.000  0.000  0.000
   12  0.001  0.000  0.000  0.000  0.000  0.000  0.000  0.000  0.000  0.000  0.000  0.000  0.000  0.000  0.000  0.000  0.001
   13  0.001  0.008  0.036  0.000  0.000  0.000  0.000  0.000  0.000  0.000  0.000  0.000  0.000  0.000  0.000  0.000  0.045
   14  0.000  0.000  0.000  0.000  0.000  0.000  0.000  0.000  0.000  0.000  0.000  0.000  0.000  0.000  0.000  0.000  0.000
   15  0.001  0.000  0.000  0.000  0.000  0.000  0.000  0.000  0.000  0.000  0.000  0.000  0.000  0.000  0.000  0.000  0.001
   16  0.000  0.000  0.000  0.000  0.000  0.000  0.000  0.000  0.000  0.000  0.000  0.000  0.000  0.000  0.000  0.000  0.000
   17  0.000  0.000  0.000  0.000  0.000  0.000  0.000  0.000  0.000  0.000  0.000  0.000  0.000  0.000  0.000  0.000  0.000
   18  0.001  0.002  0.037  0.006  0.000  0.000  0.000  0.000  0.000  0.000  0.000  0.000  0.000  0.000  0.000  0.000  0.046
   19  0.001  0.001  0.000  0.000  0.000  0.000  0.000  0.000  0.000  0.000  0.000  0.000  0.000  0.000  0.000  0.000  0.001
   20  0.000  0.000  0.000  0.000  0.000  0.000  0.000  0.000  0.000  0.000  0.000  0.000  0.000  0.000  0.000  0.000  0.000
   21  0.000  0.000  0.000  0.000  0.000  0.000  0.000  0.000  0.000  0.000  0.000  0.000  0.000  0.000  0.000  0.000  0.000
   22  0.000  0.001  0.000  0.004  0.000  0.000  0.000  0.000  0.000  0.000  0.000  0.000  0.000  0.000  0.000  0.000  0.005
   23  0.000  0.000  0.000  0.000  0.000  0.000  0.000  0.000  0.000  0.000  0.000  0.000  0.000  0.000  0.000  0.000  0.000
   24  0.000  0.000  0.000  0.000  0.000  0.000  0.000  0.000  0.000  0.000  0.000  0.000  0.000  0.000  0.000  0.000  0.000
   25  0.001  0.000  0.000  0.000  0.000  0.000  0.000  0.000  0.000  0.000  0.000  0.000  0.000  0.000  0.000  0.000  0.001
   26  0.000  0.000  0.000  0.000  0.000  0.000  0.000  0.000  0.000  0.000  0.000  0.000  0.000  0.000  0.000  0.000  0.000
   27  0.001  0.001  0.000  0.000  0.000  0.000  0.000  0.000  0.000  0.000  0.000  0.000  0.000  0.000  0.000  0.000  0.001
   28  0.000  0.000  0.000  0.000  0.000  0.000  0.000  0.000  0.000  0.000  0.000  0.000  0.000  0.000  0.000  0.000  0.000
   29  0.000  0.000  0.000  0.000  0.000  0.000  0.000  0.000  0.000  0.000  0.000  0.000  0.000  0.000  0.000  0.000  0.000
   30  0.000  0.000  0.000  0.000  0.000  0.000  0.000  0.000  0.000  0.000  0.000  0.000  0.000  0.000  0.000  0.000  0.000
   31  0.001  0.002  0.036  0.006  0.000  0.000  0.000  0.000  0.000  0.000  0.000  0.000  0.000  0.000  0.000  0.000  0.045
   32  0.000  0.000  0.000  0.000  0.000  0.000  0.000  0.000  0.000  0.000  0.000  0.000  0.000  0.000  0.000  0.000  0.000
   33  0.000  0.000  0.000  0.000  0.000  0.000  0.000  0.000  0.000  0.000  0.000  0.000  0.000  0.000  0.000  0.000  0.000
   34  0.001  0.002  0.036  0.006  0.000  0.000  0.000  0.000  0.000  0.000  0.000  0.000  0.000  0.000  0.000  0.000  0.045
   35  0.000  0.000  0.000  0.000  0.000  0.000  0.000  0.000  0.000  0.000  0.000  0.000  0.000  0.000  0.000  0.000  0.000
   36  0.001  0.000  0.000  0.000  0.000  0.000  0.000  0.000  0.000  0.000  0.000  0.000  0.000  0.000  0.000  0.000  0.001
   37  0.000  0.000  0.000  0.000  0.000  0.000  0.000  0.000  0.000  0.000  0.000  0.000  0.000  0.000  0.000  0.000  0.000
   38  0.001  0.002  0.037  0.006  0.000  0.000  0.000  0.000  0.000  0.000  0.000  0.000  0.000  0.000  0.000  0.000  0.046
   39  0.001  0.000  0.000  0.000  0.009  0.005  0.035  0.015  0.003  0.000  0.000  0.000  0.000  0.000  0.000  0.000  0.068
   40  0.000  0.000  0.000  0.000  0.000  0.000  0.000  0.000  0.000  0.000  0.000  0.000  0.000  0.000  0.000  0.000  0.000
   41  0.001  0.000  0.000  0.000  0.000  0.019  0.034  0.000  0.012  0.000  0.000  0.000  0.000  0.000  0.000  0.000  0.066
   42  0.000  0.000  0.000  0.000  0.000  0.000  0.000  0.000  0.000  0.000  0.000  0.000  0.000  0.000  0.000  0.000  0.000
   43  0.001  0.000  0.000  0.000  0.000  0.000  0.066  0.000  0.000  0.000  0.000  0.000  0.000  0.000  0.000  0.000  0.067
   44  0.001  0.000  0.000  0.000  0.008  0.005  0.032  0.014  0.003  0.000  0.000  0.000  0.000  0.000  0.000  0.000  0.064
   45  0.000  0.000  0.000  0.000  0.000  0.000  0.000  0.000  0.000  0.000  0.000  0.000  0.000  0.000  0.000  0.000  0.000
   46  0.000  0.000  0.000  0.000  0.000  0.000  0.000  0.000  0.000  0.000  0.000  0.000  0.000  0.000  0.000  0.000  0.000
   47  0.001  0.000  0.000  0.000  0.008  0.005  0.032  0.014  0.003  0.000  0.000  0.000  0.000  0.000  0.000  0.000  0.063
   48  0.000  0.000  0.000  0.000  0.000  0.000  0.000  0.000  0.000  0.000  0.000  0.000  0.000  0.000  0.000  0.000  0.000
   49  0.000  0.000  0.000  0.000  0.000  0.000  0.000  0.000  0.000  0.000  0.000  0.000  0.000  0.000  0.000  0.000  0.000
   50  0.001  0.000  0.000  0.000  0.000  0.000  0.000  0.000  0.000  0.000  0.000  0.000  0.000  0.000  0.000  0.000  0.002
   51  0.000  0.000  0.000  0.000  0.000  0.000  0.000  0.000  0.000  0.000  0.000  0.000  0.000  0.000  0.000  0.000  0.000
   52  0.001  0.000  0.000  0.000  0.009  0.005  0.035  0.015  0.003  0.000  0.000  0.000  0.000  0.000  0.000  0.000  0.068
   53  0.001  0.000  0.000  0.000  0.000  0.020  0.036  0.000  0.012  0.000  0.000  0.000  0.000  0.000  0.000  0.000  0.069
   54  0.000  0.000  0.000  0.000  0.000  0.000  0.000  0.000  0.000  0.000  0.000  0.000  0.000  0.000  0.000  0.000  0.000
   55  0.001  0.000  0.000  0.000  0.000  0.000  0.069  0.000  0.000  0.000  0.000  0.000  0.000  0.000  0.000  0.000  0.071
   56  0.000  0.000  0.000  0.000  0.000  0.000  0.000  0.000  0.000  0.000  0.000  0.000  0.000  0.000  0.000  0.000  0.000
   57  0.001  0.000  0.000  0.000  0.000  0.000  0.000  0.000  0.000  0.000  0.000  0.000  0.000  0.000  0.000  0.000  0.002
   58  0.000  0.000  0.000  0.000  0.000  0.000  0.000  0.000  0.000  0.000  0.000  0.000  0.000  0.000  0.000  0.000  0.000
   59  0.000  0.000  0.000  0.000  0.000  0.000  0.000  0.000  0.000  0.000  0.000  0.000  0.000  0.000  0.000  0.000  0.000
   60  0.000  0.000  0.000  0.000  0.000  0.000  0.000  0.000  0.000  0.000  0.000  0.000  0.000  0.000  0.000  0.000  0.000
   61  0.003  0.000  0.000  0.000  0.000  0.000  0.002  0.000  0.000  0.001  0.000  0.000  0.000  0.000  0.000  0.000  0.006
   62  0.000  0.000  0.000  0.000  0.000  0.000  0.000  0.000  0.000  0.000  0.000  0.000  0.000  0.000  0.000  0.000  0.000
   63  0.000  0.000  0.000  0.000  0.000  0.000  0.000  0.000  0.000  0.000  0.000  0.000  0.000  0.000  0.000  0.000  0.000
   64  0.055  0.000  0.000  0.000  0.000  0.000  0.002  0.000  0.000  0.000  0.000  0.000  0.000  0.000  0.000  0.000  0.057
tot    0.078  0.033  0.222  0.035  0.034  0.060  0.343  0.059  0.035  0.004  0.000  0.000  0.001  0.000  0.000  0.000  0.905
```

The filled states of r²SCAN, per eV and atom, summed from VASP's projections with a Gaussian of standard deviation 0.15 eV, and the two spectra in barns per eV and atom, are below. Rows with next to no filled states are left out.

| Binding energy (eV) | O s | O p | Co s | Co p | Co d | Co f | Pb s | Pb d | At 1.5 keV | At 6 keV |
| --- | --- | --- | --- | --- | --- | --- | --- | --- | --- | --- |
| -0.4 | 0.000 | 0.000 | 0.000 | 0.000 | 0.001 | 0.000 | 0.000 | 0.000 | 8.99 | 0.0562 |
| -0.2 | 0.000 | 0.005 | 0.000 | 0.000 | 0.019 | 0.000 | 0.000 | 0.000 | 40.9 | 0.252 |
| 0.0 | 0.000 | 0.033 | 0.001 | 0.002 | 0.142 | 0.001 | 0.001 | 0.000 | 122 | 0.74 |
| 0.2 | 0.001 | 0.100 | 0.003 | 0.008 | 0.441 | 0.002 | 0.002 | 0.000 | 250 | 1.5 |
| 0.4 | 0.002 | 0.162 | 0.006 | 0.013 | 0.718 | 0.003 | 0.002 | 0.000 | 390 | 2.28 |
| 0.6 | 0.002 | 0.195 | 0.007 | 0.015 | 0.925 | 0.003 | 0.001 | 0.000 | 510 | 2.89 |
| 0.8 | 0.002 | 0.195 | 0.008 | 0.014 | 1.125 | 0.004 | 0.001 | 0.000 | 593 | 3.26 |
| 1.0 | 0.002 | 0.174 | 0.009 | 0.013 | 1.217 | 0.003 | 0.001 | 0.000 | 614 | 3.29 |
| 1.2 | 0.002 | 0.142 | 0.008 | 0.011 | 1.092 | 0.003 | 0.001 | 0.000 | 550 | 2.89 |
| 1.4 | 0.001 | 0.105 | 0.005 | 0.008 | 0.747 | 0.002 | 0.001 | 0.000 | 425 | 2.22 |
| 1.6 | 0.001 | 0.077 | 0.003 | 0.006 | 0.482 | 0.002 | 0.001 | 0.000 | 308 | 1.64 |
| 1.8 | 0.001 | 0.072 | 0.002 | 0.007 | 0.376 | 0.002 | 0.001 | 0.000 | 249 | 1.4 |
| 2.0 | 0.002 | 0.089 | 0.002 | 0.008 | 0.422 | 0.002 | 0.003 | 0.000 | 240 | 1.48 |
| 2.2 | 0.003 | 0.119 | 0.002 | 0.009 | 0.460 | 0.002 | 0.005 | 0.000 | 236 | 1.63 |
| 2.4 | 0.003 | 0.139 | 0.002 | 0.009 | 0.335 | 0.003 | 0.008 | 0.000 | 207 | 1.65 |
| 2.6 | 0.002 | 0.162 | 0.002 | 0.009 | 0.239 | 0.004 | 0.009 | 0.000 | 170 | 1.6 |
| 2.8 | 0.002 | 0.204 | 0.002 | 0.011 | 0.185 | 0.006 | 0.009 | 0.001 | 145 | 1.55 |
| 3.0 | 0.002 | 0.270 | 0.003 | 0.016 | 0.152 | 0.008 | 0.006 | 0.001 | 134 | 1.51 |
| 3.2 | 0.002 | 0.321 | 0.003 | 0.021 | 0.148 | 0.010 | 0.004 | 0.001 | 133 | 1.48 |
| 3.4 | 0.002 | 0.327 | 0.004 | 0.024 | 0.140 | 0.010 | 0.003 | 0.001 | 134 | 1.49 |
| 3.6 | 0.003 | 0.343 | 0.005 | 0.027 | 0.144 | 0.010 | 0.002 | 0.001 | 136 | 1.53 |
| 3.8 | 0.003 | 0.329 | 0.006 | 0.026 | 0.138 | 0.010 | 0.002 | 0.001 | 135 | 1.58 |
| 4.0 | 0.003 | 0.316 | 0.008 | 0.025 | 0.131 | 0.009 | 0.002 | 0.001 | 134 | 1.64 |
| 4.2 | 0.003 | 0.317 | 0.011 | 0.026 | 0.131 | 0.008 | 0.002 | 0.001 | 137 | 1.74 |
| 4.4 | 0.003 | 0.329 | 0.012 | 0.027 | 0.141 | 0.008 | 0.003 | 0.001 | 146 | 1.87 |
| 4.6 | 0.003 | 0.356 | 0.013 | 0.030 | 0.157 | 0.008 | 0.003 | 0.001 | 160 | 2 |
| 4.8 | 0.003 | 0.389 | 0.014 | 0.031 | 0.190 | 0.008 | 0.002 | 0.001 | 180 | 2.11 |
| 5.0 | 0.003 | 0.428 | 0.014 | 0.029 | 0.241 | 0.007 | 0.002 | 0.001 | 202 | 2.18 |
| 5.2 | 0.002 | 0.452 | 0.014 | 0.026 | 0.287 | 0.006 | 0.002 | 0.000 | 217 | 2.2 |
| 5.4 | 0.002 | 0.442 | 0.014 | 0.025 | 0.293 | 0.005 | 0.002 | 0.000 | 216 | 2.17 |
| 5.6 | 0.002 | 0.368 | 0.015 | 0.023 | 0.245 | 0.004 | 0.002 | 0.000 | 199 | 2.09 |
| 5.8 | 0.002 | 0.318 | 0.014 | 0.022 | 0.216 | 0.003 | 0.003 | 0.000 | 182 | 2.01 |
| 6.0 | 0.002 | 0.301 | 0.013 | 0.023 | 0.198 | 0.003 | 0.003 | 0.000 | 171 | 2.03 |
| 6.2 | 0.003 | 0.311 | 0.015 | 0.027 | 0.182 | 0.002 | 0.003 | 0.001 | 170 | 2.17 |
| 6.4 | 0.003 | 0.344 | 0.019 | 0.033 | 0.181 | 0.002 | 0.002 | 0.001 | 173 | 2.43 |
| 6.6 | 0.004 | 0.352 | 0.026 | 0.036 | 0.166 | 0.002 | 0.002 | 0.001 | 174 | 2.74 |
| 6.8 | 0.004 | 0.325 | 0.037 | 0.030 | 0.138 | 0.002 | 0.002 | 0.001 | 168 | 3.02 |
| 7.0 | 0.005 | 0.306 | 0.047 | 0.024 | 0.122 | 0.002 | 0.001 | 0.000 | 156 | 3.13 |
| 7.2 | 0.004 | 0.265 | 0.046 | 0.021 | 0.107 | 0.001 | 0.001 | 0.000 | 137 | 2.91 |
| 7.4 | 0.003 | 0.201 | 0.036 | 0.017 | 0.081 | 0.001 | 0.002 | 0.000 | 109 | 2.37 |
| 7.6 | 0.002 | 0.128 | 0.023 | 0.011 | 0.051 | 0.001 | 0.001 | 0.000 | 75.8 | 1.68 |
| 7.8 | 0.001 | 0.070 | 0.012 | 0.006 | 0.030 | 0.000 | 0.001 | 0.000 | 47.7 | 1.07 |
| 8.0 | 0.001 | 0.041 | 0.008 | 0.003 | 0.018 | 0.000 | 0.001 | 0.000 | 30.4 | 0.783 |
| 8.2 | 0.001 | 0.025 | 0.005 | 0.001 | 0.010 | 0.000 | 0.003 | 0.000 | 25.9 | 1.02 |
| 8.4 | 0.001 | 0.021 | 0.003 | 0.001 | 0.008 | 0.000 | 0.021 | 0.000 | 33.1 | 1.81 |
| 8.6 | 0.002 | 0.033 | 0.003 | 0.001 | 0.011 | 0.000 | 0.050 | 0.000 | 39.3 | 2.38 |
| 8.8 | 0.001 | 0.020 | 0.002 | 0.001 | 0.007 | 0.000 | 0.030 | 0.000 | 30.7 | 1.9 |
| 9.0 | 0.000 | 0.003 | 0.000 | 0.000 | 0.001 | 0.000 | 0.004 | 0.000 | 14.1 | 0.879 |
| 16.2 | 0.000 | 0.000 | 0.000 | 0.000 | 0.000 | 0.000 | 0.000 | 0.016 | 366 | 14.5 |
| 16.4 | 0.005 | 0.001 | 0.000 | 0.000 | 0.000 | 0.000 | 0.000 | 0.199 | 1020 | 40.6 |
| 16.6 | 0.011 | 0.001 | 0.000 | 0.001 | 0.001 | 0.000 | 0.000 | 0.624 | 1650 | 65.4 |
| 16.8 | 0.007 | 0.001 | 0.000 | 0.000 | 0.001 | 0.000 | 0.000 | 0.525 | 1530 | 60.6 |
| 17.0 | 0.001 | 0.000 | 0.000 | 0.000 | 0.000 | 0.000 | 0.000 | 0.112 | 813 | 32.3 |
| 17.2 | 0.000 | 0.000 | 0.000 | 0.000 | 0.000 | 0.000 | 0.000 | 0.006 | 247 | 9.8 |
| 18.2 | 0.001 | 0.000 | 0.000 | 0.000 | 0.000 | 0.000 | 0.000 | 0.000 | 7.17 | 0.148 |
| 18.4 | 0.013 | 0.000 | 0.000 | 0.001 | 0.001 | 0.000 | 0.000 | 0.000 | 20.5 | 0.421 |
| 18.6 | 0.032 | 0.000 | 0.001 | 0.002 | 0.002 | 0.000 | 0.000 | 0.001 | 43.5 | 0.879 |
| 18.8 | 0.043 | 0.000 | 0.001 | 0.002 | 0.003 | 0.000 | 0.000 | 0.000 | 92.6 | 1.84 |
| 19.0 | 0.130 | 0.000 | 0.001 | 0.005 | 0.008 | 0.001 | 0.000 | 0.001 | 200 | 3.99 |
| 19.2 | 0.292 | 0.001 | 0.002 | 0.012 | 0.018 | 0.003 | 0.000 | 0.003 | 374 | 7.52 |
| 19.4 | 0.479 | 0.001 | 0.004 | 0.021 | 0.028 | 0.005 | 0.000 | 0.007 | 581 | 11.7 |
| 19.6 | 0.678 | 0.001 | 0.006 | 0.031 | 0.037 | 0.007 | 0.001 | 0.008 | 751 | 15.1 |
| 19.8 | 0.760 | 0.001 | 0.010 | 0.035 | 0.040 | 0.008 | 0.000 | 0.005 | 790 | 15.8 |
| 20.0 | 0.602 | 0.000 | 0.012 | 0.028 | 0.028 | 0.007 | 0.000 | 0.002 | 665 | 13.3 |
| 20.2 | 0.336 | 0.001 | 0.011 | 0.016 | 0.012 | 0.004 | 0.000 | 0.001 | 465 | 9.41 |
| 20.4 | 0.211 | 0.001 | 0.012 | 0.011 | 0.004 | 0.002 | 0.000 | 0.001 | 312 | 6.47 |
| 20.6 | 0.190 | 0.001 | 0.014 | 0.009 | 0.003 | 0.001 | 0.000 | 0.001 | 234 | 4.98 |
| 20.8 | 0.148 | 0.001 | 0.013 | 0.006 | 0.002 | 0.001 | 0.000 | 0.000 | 190 | 4.13 |
| 21.0 | 0.121 | 0.001 | 0.013 | 0.004 | 0.001 | 0.000 | 0.000 | 0.000 | 158 | 3.49 |
| 21.2 | 0.115 | 0.001 | 0.014 | 0.003 | 0.001 | 0.000 | 0.000 | 0.000 | 129 | 2.88 |
| 21.4 | 0.075 | 0.000 | 0.010 | 0.002 | 0.001 | 0.000 | 0.000 | 0.000 | 91.1 | 2.06 |
| 21.6 | 0.032 | 0.000 | 0.005 | 0.000 | 0.000 | 0.000 | 0.000 | 0.000 | 49.4 | 1.13 |
| 21.8 | 0.006 | 0.000 | 0.001 | 0.000 | 0.000 | 0.000 | 0.000 | 0.000 | 19.1 | 0.438 |

The peaks at 1.5 keV are below. A peak's place in LAK is the energy that has the same share of the electrons above it.

| Phase | Binding energy (eV) | In LAK (eV) | Height (b/eV per atom) | Made of |
| --- | --- | --- | --- | --- |
| S6 | 1.0 ± 0.2 | 1.2 | 614 | Co d 94% |
| S6 | 5.3 ± 0.1 | 5.2 | 219 | Co d 65%, O p 16% |
| S6 | 16.7 ± 0.3 | 17.0 | 1700 | Pb d 99% |
| S6 | 19.7 ± 0.5 | 20.2 | 791 | O s 91% |

### Co2O3, a competing phase

In r²SCAN, on a 7×7×6 mesh, the highest filled level is at 7.0568 eV. The settings and the last cycles are below, and then, as a sample of VASP's projections, those of the highest filled band at the first k-point. The atoms are 6 O, 4 Co, in that order.

```
ENCUT = 500
ISMEAR = 0
SIGMA = 0.03
METAGGA = R2SCAN
LORBIT = 1
RWIGS = 0.85 1.26

       N       E                     dE             d eps       ncg     rms          rms(c)
DAV:   7    -0.106734536440E+03   -0.26341E-04   -0.68992E-05 12560   0.186E-01    0.900E-03
DAV:   8    -0.106734529842E+03    0.65979E-05   -0.64878E-06  6824   0.982E-02
   1 F= -.10673453E+03 E0= -.10673453E+03  d E =-.159916E-23

band    52 # energy    7.05684894 # occ.  2.00000000
ion      s     py     pz     px    dxy    dyz    dz2    dxz  x2-y2  fy3x2   fxyz   fyz2    fz3   fxz2   fzx2    fx3    tot
    1  0.000  0.001  0.015  0.003  0.000  0.000  0.000  0.000  0.000  0.000  0.000  0.000  0.000  0.000  0.000  0.000  0.019
    2  0.000  0.004  0.015  0.000  0.000  0.000  0.000  0.000  0.000  0.000  0.000  0.000  0.000  0.000  0.000  0.000  0.019
    3  0.000  0.001  0.015  0.003  0.000  0.000  0.000  0.000  0.000  0.000  0.000  0.000  0.000  0.000  0.000  0.000  0.019
    4  0.000  0.004  0.015  0.000  0.000  0.000  0.000  0.000  0.000  0.000  0.000  0.000  0.000  0.000  0.000  0.000  0.019
    5  0.000  0.001  0.015  0.003  0.000  0.000  0.000  0.000  0.000  0.000  0.000  0.000  0.000  0.000  0.000  0.000  0.019
    6  0.000  0.001  0.015  0.003  0.000  0.000  0.000  0.000  0.000  0.000  0.000  0.000  0.000  0.000  0.000  0.000  0.019
    7  0.004  0.000  0.001  0.000  0.000  0.000  0.207  0.000  0.000  0.000  0.000  0.000  0.000  0.000  0.000  0.000  0.212
    8  0.004  0.000  0.001  0.000  0.000  0.000  0.207  0.000  0.000  0.000  0.000  0.000  0.000  0.000  0.000  0.000  0.212
    9  0.004  0.000  0.001  0.000  0.000  0.000  0.207  0.000  0.000  0.000  0.000  0.000  0.000  0.000  0.000  0.000  0.212
   10  0.004  0.000  0.001  0.000  0.000  0.000  0.207  0.000  0.000  0.000  0.000  0.000  0.000  0.000  0.000  0.000  0.212
tot    0.014  0.012  0.094  0.012  0.000  0.000  0.830  0.000  0.000  0.000  0.000  0.000  0.002  0.000  0.000  0.000  0.965
```

In LAK, on a 7×7×6 mesh, the highest filled level is at 7.0715 eV. The settings and the last cycles are below, and then, as a sample of VASP's projections, those of the highest filled band at the first k-point. The atoms are 6 O, 4 Co, in that order.

```
ENCUT = 500
ISMEAR = 0
SIGMA = 0.03
METAGGA = LAK
LORBIT = 1
RWIGS = 0.85 1.26

       N       E                     dE             d eps       ncg     rms          rms(c)
DAV:   8    -0.241208549253E+02    0.12055E-03   -0.20641E-05  7168   0.197E-01    0.682E-03
DAV:   9    -0.241208508913E+02    0.40340E-05   -0.11203E-05  7960   0.981E-02
   1 F= -.24120851E+02 E0= -.24120851E+02  d E =-.151825E-24

band    52 # energy    7.07153731 # occ.  2.00000000
ion      s     py     pz     px    dxy    dyz    dz2    dxz  x2-y2  fy3x2   fxyz   fyz2    fz3   fxz2   fzx2    fx3    tot
    1  0.000  0.001  0.016  0.003  0.000  0.000  0.000  0.000  0.000  0.000  0.000  0.000  0.000  0.000  0.000  0.000  0.020
    2  0.000  0.004  0.016  0.000  0.000  0.000  0.000  0.000  0.000  0.000  0.000  0.000  0.000  0.000  0.000  0.000  0.020
    3  0.000  0.001  0.016  0.003  0.000  0.000  0.000  0.000  0.000  0.000  0.000  0.000  0.000  0.000  0.000  0.000  0.020
    4  0.000  0.004  0.016  0.000  0.000  0.000  0.000  0.000  0.000  0.000  0.000  0.000  0.000  0.000  0.000  0.000  0.020
    5  0.000  0.001  0.016  0.003  0.000  0.000  0.000  0.000  0.000  0.000  0.000  0.000  0.000  0.000  0.000  0.000  0.020
    6  0.000  0.001  0.016  0.003  0.000  0.000  0.000  0.000  0.000  0.000  0.000  0.000  0.000  0.000  0.000  0.000  0.020
    7  0.004  0.000  0.001  0.000  0.000  0.000  0.206  0.000  0.000  0.000  0.000  0.000  0.000  0.000  0.000  0.000  0.210
    8  0.004  0.000  0.001  0.000  0.000  0.000  0.206  0.000  0.000  0.000  0.000  0.000  0.000  0.000  0.000  0.000  0.210
    9  0.004  0.000  0.001  0.000  0.000  0.000  0.206  0.000  0.000  0.000  0.000  0.000  0.000  0.000  0.000  0.000  0.210
   10  0.004  0.000  0.001  0.000  0.000  0.000  0.206  0.000  0.000  0.000  0.000  0.000  0.000  0.000  0.000  0.000  0.210
tot    0.014  0.012  0.098  0.012  0.000  0.000  0.823  0.000  0.000  0.000  0.000  0.000  0.002  0.000  0.000  0.000  0.962
```

The filled states of r²SCAN, per eV and atom, summed from VASP's projections with a Gaussian of standard deviation 0.15 eV, and the two spectra in barns per eV and atom, are below. Rows with next to no filled states are left out.

| Binding energy (eV) | O s | O p | O d | Co s | Co p | Co d | Co f | At 1.5 keV | At 6 keV |
| --- | --- | --- | --- | --- | --- | --- | --- | --- | --- |
| -0.4 | 0.000 | 0.000 | 0.000 | 0.000 | 0.000 | 0.001 | 0.000 | 15.2 | 0.0778 |
| -0.2 | 0.000 | 0.005 | 0.000 | 0.000 | 0.000 | 0.026 | 0.000 | 74.4 | 0.383 |
| 0.0 | 0.000 | 0.055 | 0.001 | 0.002 | 0.005 | 0.262 | 0.002 | 226 | 1.17 |
| 0.2 | 0.001 | 0.188 | 0.002 | 0.007 | 0.017 | 0.885 | 0.007 | 450 | 2.33 |
| 0.4 | 0.002 | 0.240 | 0.003 | 0.011 | 0.021 | 1.272 | 0.009 | 646 | 3.32 |
| 0.6 | 0.003 | 0.216 | 0.004 | 0.011 | 0.018 | 1.416 | 0.008 | 759 | 3.83 |
| 0.8 | 0.003 | 0.166 | 0.005 | 0.010 | 0.014 | 1.529 | 0.006 | 803 | 3.97 |
| 1.0 | 0.003 | 0.118 | 0.005 | 0.010 | 0.012 | 1.621 | 0.004 | 755 | 3.66 |
| 1.2 | 0.002 | 0.068 | 0.004 | 0.006 | 0.007 | 1.117 | 0.003 | 598 | 2.85 |
| 1.4 | 0.001 | 0.043 | 0.003 | 0.002 | 0.003 | 0.625 | 0.002 | 425 | 1.98 |
| 1.6 | 0.001 | 0.046 | 0.004 | 0.001 | 0.004 | 0.627 | 0.003 | 313 | 1.42 |
| 1.8 | 0.001 | 0.029 | 0.003 | 0.001 | 0.003 | 0.454 | 0.002 | 214 | 0.959 |
| 2.0 | 0.000 | 0.007 | 0.001 | 0.000 | 0.001 | 0.121 | 0.000 | 107 | 0.48 |
| 2.2 | 0.000 | 0.003 | 0.000 | 0.000 | 0.000 | 0.010 | 0.000 | 39.5 | 0.195 |
| 2.4 | 0.000 | 0.028 | 0.000 | 0.000 | 0.001 | 0.011 | 0.001 | 29.4 | 0.217 |
| 2.6 | 0.000 | 0.141 | 0.000 | 0.002 | 0.007 | 0.052 | 0.006 | 59 | 0.494 |
| 2.8 | 0.002 | 0.370 | 0.001 | 0.007 | 0.018 | 0.135 | 0.013 | 98.1 | 0.835 |
| 3.0 | 0.002 | 0.398 | 0.001 | 0.006 | 0.022 | 0.142 | 0.013 | 117 | 1.01 |
| 3.2 | 0.002 | 0.340 | 0.001 | 0.004 | 0.023 | 0.108 | 0.011 | 120 | 1.06 |
| 3.4 | 0.002 | 0.381 | 0.001 | 0.005 | 0.030 | 0.114 | 0.012 | 128 | 1.19 |
| 3.6 | 0.003 | 0.449 | 0.001 | 0.007 | 0.040 | 0.133 | 0.014 | 143 | 1.38 |
| 3.8 | 0.003 | 0.476 | 0.001 | 0.008 | 0.043 | 0.149 | 0.014 | 151 | 1.5 |
| 4.0 | 0.003 | 0.424 | 0.001 | 0.009 | 0.035 | 0.151 | 0.012 | 146 | 1.46 |
| 4.2 | 0.003 | 0.344 | 0.001 | 0.009 | 0.026 | 0.133 | 0.010 | 129 | 1.31 |
| 4.4 | 0.003 | 0.255 | 0.001 | 0.009 | 0.017 | 0.106 | 0.008 | 111 | 1.17 |
| 4.6 | 0.002 | 0.229 | 0.001 | 0.010 | 0.015 | 0.101 | 0.007 | 106 | 1.12 |
| 4.8 | 0.002 | 0.252 | 0.001 | 0.010 | 0.018 | 0.117 | 0.007 | 120 | 1.17 |
| 5.0 | 0.002 | 0.308 | 0.001 | 0.009 | 0.019 | 0.178 | 0.007 | 153 | 1.29 |
| 5.2 | 0.001 | 0.418 | 0.001 | 0.008 | 0.020 | 0.294 | 0.008 | 191 | 1.44 |
| 5.4 | 0.002 | 0.433 | 0.001 | 0.008 | 0.023 | 0.310 | 0.008 | 209 | 1.54 |
| 5.6 | 0.003 | 0.407 | 0.001 | 0.008 | 0.028 | 0.273 | 0.007 | 203 | 1.59 |
| 5.8 | 0.003 | 0.372 | 0.001 | 0.009 | 0.031 | 0.229 | 0.007 | 185 | 1.6 |
| 6.0 | 0.003 | 0.324 | 0.001 | 0.010 | 0.034 | 0.179 | 0.005 | 167 | 1.6 |
| 6.2 | 0.003 | 0.309 | 0.001 | 0.012 | 0.036 | 0.156 | 0.004 | 156 | 1.65 |
| 6.4 | 0.003 | 0.321 | 0.001 | 0.013 | 0.041 | 0.155 | 0.004 | 154 | 1.76 |
| 6.6 | 0.003 | 0.328 | 0.000 | 0.015 | 0.046 | 0.147 | 0.003 | 152 | 1.93 |
| 6.8 | 0.004 | 0.300 | 0.000 | 0.019 | 0.043 | 0.122 | 0.003 | 148 | 2.22 |
| 7.0 | 0.005 | 0.264 | 0.000 | 0.035 | 0.031 | 0.100 | 0.003 | 152 | 2.79 |
| 7.2 | 0.007 | 0.325 | 0.000 | 0.060 | 0.029 | 0.120 | 0.003 | 163 | 3.47 |
| 7.4 | 0.005 | 0.328 | 0.000 | 0.068 | 0.029 | 0.116 | 0.003 | 162 | 3.74 |
| 7.6 | 0.003 | 0.271 | 0.000 | 0.064 | 0.021 | 0.090 | 0.002 | 135 | 3.3 |
| 7.8 | 0.001 | 0.154 | 0.000 | 0.042 | 0.010 | 0.048 | 0.001 | 87.4 | 2.26 |
| 8.0 | 0.000 | 0.046 | 0.000 | 0.014 | 0.002 | 0.013 | 0.000 | 41.5 | 1.13 |
| 8.2 | 0.000 | 0.007 | 0.000 | 0.002 | 0.000 | 0.002 | 0.000 | 13.7 | 0.392 |
| 8.4 | 0.000 | 0.000 | 0.000 | 0.000 | 0.000 | 0.000 | 0.000 | 3.06 | 0.0915 |
| 19.0 | 0.002 | 0.000 | 0.000 | 0.000 | 0.000 | 0.000 | 0.000 | 70.1 | 1.34 |
| 19.2 | 0.070 | 0.000 | 0.000 | 0.000 | 0.003 | 0.006 | 0.001 | 293 | 5.6 |
| 19.4 | 0.596 | 0.000 | 0.000 | 0.003 | 0.024 | 0.045 | 0.007 | 705 | 13.5 |
| 19.6 | 1.232 | 0.001 | 0.000 | 0.009 | 0.057 | 0.082 | 0.016 | 1010 | 19.5 |
| 19.8 | 0.861 | 0.001 | 0.000 | 0.012 | 0.046 | 0.045 | 0.012 | 910 | 17.7 |
| 20.0 | 0.368 | 0.001 | 0.000 | 0.010 | 0.023 | 0.013 | 0.005 | 585 | 11.5 |
| 20.2 | 0.215 | 0.001 | 0.000 | 0.010 | 0.014 | 0.006 | 0.002 | 353 | 7.14 |
| 20.4 | 0.209 | 0.001 | 0.000 | 0.014 | 0.012 | 0.005 | 0.002 | 273 | 5.67 |
| 20.6 | 0.215 | 0.001 | 0.000 | 0.018 | 0.011 | 0.004 | 0.002 | 252 | 5.36 |
| 20.8 | 0.196 | 0.001 | 0.000 | 0.019 | 0.009 | 0.003 | 0.001 | 226 | 4.88 |
| 21.0 | 0.144 | 0.001 | 0.000 | 0.017 | 0.005 | 0.002 | 0.001 | 182 | 4 |
| 21.2 | 0.103 | 0.000 | 0.000 | 0.014 | 0.003 | 0.001 | 0.001 | 134 | 3 |
| 21.4 | 0.072 | 0.000 | 0.000 | 0.011 | 0.002 | 0.000 | 0.000 | 91.5 | 2.08 |
| 21.6 | 0.041 | 0.000 | 0.000 | 0.007 | 0.001 | 0.000 | 0.000 | 54.3 | 1.25 |
| 21.8 | 0.013 | 0.000 | 0.000 | 0.002 | 0.000 | 0.000 | 0.000 | 25.1 | 0.583 |
| 22.0 | 0.001 | 0.000 | 0.000 | 0.000 | 0.000 | 0.000 | 0.000 | 8.04 | 0.188 |

The peaks at 1.5 keV are below. A peak's place in LAK is the energy that has the same share of the electrons above it.

| Phase | Binding energy (eV) | In LAK (eV) | Height (b/eV per atom) | Made of |
| --- | --- | --- | --- | --- |
| Co2O3 | 0.8 ± <0.1 | 0.8 | 803 | Co d 95% |
| Co2O3 | 5.4 ± 0.3 | 5.1 | 209 | Co d 70%, O p 16% |
| Co2O3 | 19.7 ± 0.2 | 19.9 | 1010 | O s 93% |

### Co3O4, a competing phase

In r²SCAN, on a 6×6×6 mesh, the highest filled level is at 6.6600 eV. The settings and the last cycles are below, and then, as a sample of VASP's projections, those of the highest filled band of spin up at the first k-point. The atoms are 8 O, 6 Co, in that order.

```
ENCUT = 500
ISMEAR = 0
SIGMA = 0.03
ISPIN = 2
METAGGA = R2SCAN
LORBIT = 1
RWIGS = 0.85 1.26

       N       E                     dE             d eps       ncg     rms          rms(c)
DAV:  17    -0.153348115224E+03   -0.57440E-04   -0.21338E-04  9600   0.334E-01    0.287E-02
DAV:  18    -0.153348124834E+03   -0.96104E-05   -0.39337E-05  5376   0.146E-01
   1 F= -.15334812E+03 E0= -.15334812E+03  d E =-.578246E-15  mag=     5.9999

band    78 # energy    5.96475988 # occ.  1.00000000
ion      s     py     pz     px    dxy    dyz    dz2    dxz  x2-y2  fy3x2   fxyz   fyz2    fz3   fxz2   fzx2    fx3    tot
    1  0.000  0.005  0.000  0.005  0.000  0.000  0.000  0.000  0.000  0.000  0.000  0.000  0.000  0.000  0.000  0.000  0.011
    2  0.000  0.000  0.006  0.000  0.000  0.000  0.000  0.000  0.000  0.000  0.000  0.000  0.000  0.000  0.000  0.000  0.006
    3  0.000  0.000  0.006  0.000  0.000  0.000  0.000  0.000  0.000  0.000  0.000  0.000  0.000  0.000  0.000  0.000  0.006
    4  0.000  0.005  0.000  0.005  0.000  0.000  0.000  0.000  0.000  0.000  0.000  0.000  0.000  0.000  0.000  0.000  0.011
    5  0.000  0.000  0.006  0.000  0.000  0.000  0.000  0.000  0.000  0.000  0.000  0.000  0.000  0.000  0.000  0.000  0.006
    6  0.000  0.005  0.000  0.005  0.000  0.000  0.000  0.000  0.000  0.000  0.000  0.000  0.000  0.000  0.000  0.000  0.011
    7  0.000  0.005  0.000  0.005  0.000  0.000  0.000  0.000  0.000  0.000  0.000  0.000  0.000  0.000  0.000  0.000  0.011
    8  0.000  0.000  0.006  0.000  0.000  0.000  0.000  0.000  0.000  0.000  0.000  0.000  0.000  0.000  0.000  0.000  0.006
    9  0.010  0.000  0.000  0.000  0.158  0.001  0.000  0.001  0.000  0.000  0.000  0.000  0.000  0.000  0.000  0.000  0.168
   10  0.000  0.000  0.000  0.000  0.000  0.138  0.000  0.139  0.000  0.000  0.000  0.000  0.000  0.000  0.000  0.000  0.277
   11  0.010  0.000  0.000  0.000  0.158  0.001  0.000  0.001  0.000  0.000  0.000  0.000  0.000  0.000  0.000  0.000  0.169
   12  0.000  0.000  0.000  0.000  0.000  0.139  0.000  0.138  0.000  0.000  0.000  0.000  0.000  0.000  0.000  0.000  0.277
   13  0.000  0.001  0.000  0.001  0.000  0.000  0.000  0.000  0.000  0.000  0.000  0.000  0.000  0.000  0.000  0.000  0.002
   14  0.000  0.001  0.000  0.001  0.000  0.000  0.000  0.000  0.000  0.000  0.000  0.000  0.000  0.000  0.000  0.000  0.002
tot    0.019  0.023  0.023  0.023  0.316  0.278  0.000  0.278  0.000  0.000  0.000  0.000  0.000  0.000  0.000  0.000  0.963
```

In LAK, on a 6×6×6 mesh, the highest filled level is at 6.9901 eV. The settings and the last cycles are below, and then, as a sample of VASP's projections, those of the highest filled band of spin up at the first k-point. The atoms are 8 O, 6 Co, in that order.

```
ENCUT = 500
ISMEAR = 0
SIGMA = 0.03
ISPIN = 2
METAGGA = LAK
LORBIT = 1
RWIGS = 0.85 1.26

       N       E                     dE             d eps       ncg     rms          rms(c)
DAV:  19    -0.311189750872E+02   -0.23501E-04   -0.23035E-05  5216   0.949E-02    0.704E-03
DAV:  20    -0.311189852873E+02   -0.10200E-04   -0.87720E-06  4608   0.720E-02
   1 F= -.31118985E+02 E0= -.31118985E+02  d E =-.112282E-78  mag=     6.0000

band    78 # energy    6.04547435 # occ.  1.00000000
ion      s     py     pz     px    dxy    dyz    dz2    dxz  x2-y2  fy3x2   fxyz   fyz2    fz3   fxz2   fzx2    fx3    tot
    1  0.000  0.000  0.040  0.000  0.000  0.000  0.000  0.000  0.000  0.000  0.000  0.000  0.000  0.000  0.000  0.000  0.040
    2  0.000  0.005  0.045  0.001  0.000  0.000  0.000  0.000  0.000  0.000  0.000  0.000  0.000  0.000  0.000  0.000  0.051
    3  0.000  0.001  0.045  0.005  0.000  0.000  0.000  0.000  0.000  0.000  0.000  0.000  0.000  0.000  0.000  0.000  0.051
    4  0.000  0.007  0.051  0.007  0.000  0.000  0.000  0.000  0.000  0.000  0.000  0.000  0.000  0.000  0.000  0.000  0.066
    5  0.000  0.001  0.045  0.005  0.000  0.000  0.000  0.000  0.000  0.000  0.000  0.000  0.000  0.000  0.000  0.000  0.051
    6  0.000  0.007  0.051  0.007  0.000  0.000  0.000  0.000  0.000  0.000  0.000  0.000  0.000  0.000  0.000  0.000  0.066
    7  0.000  0.000  0.040  0.000  0.000  0.000  0.000  0.000  0.000  0.000  0.000  0.000  0.000  0.000  0.000  0.000  0.040
    8  0.000  0.005  0.045  0.001  0.000  0.000  0.000  0.000  0.000  0.000  0.000  0.000  0.000  0.000  0.000  0.000  0.051
    9  0.000  0.000  0.002  0.000  0.000  0.000  0.000  0.000  0.000  0.000  0.000  0.000  0.005  0.000  0.000  0.000  0.007
   10  0.000  0.000  0.002  0.000  0.000  0.000  0.000  0.000  0.000  0.000  0.000  0.000  0.004  0.000  0.000  0.000  0.006
   11  0.000  0.000  0.002  0.000  0.000  0.000  0.000  0.000  0.000  0.000  0.000  0.000  0.005  0.000  0.000  0.000  0.007
   12  0.000  0.000  0.002  0.000  0.000  0.000  0.000  0.000  0.000  0.000  0.000  0.000  0.005  0.000  0.000  0.000  0.008
   13 -0.000  0.000  0.010  0.000  0.211  0.004  0.000  0.004  0.000  0.000  0.000  0.000  0.001  0.000  0.000  0.000  0.231
   14 -0.000  0.000  0.010  0.000  0.211  0.004  0.000  0.004  0.000  0.000  0.000  0.000  0.001  0.000  0.000  0.000  0.231
tot    0.000  0.026  0.391  0.026  0.422  0.008  0.000  0.008  0.000  0.000  0.000  0.001  0.021  0.001  0.000  0.000  0.907
```

The filled states of r²SCAN, per eV and atom, summed from VASP's projections with a Gaussian of standard deviation 0.15 eV, and the two spectra in barns per eV and atom, are below. Rows with next to no filled states are left out.

| Binding energy (eV) | O s | O p | O d | Co s | Co p | Co d | Co f | At 1.5 keV | At 6 keV |
| --- | --- | --- | --- | --- | --- | --- | --- | --- | --- |
| -0.4 | 0.000 | 0.000 | 0.000 | 0.000 | 0.000 | 0.002 | 0.000 | 19 | 0.0953 |
| -0.2 | 0.000 | 0.008 | 0.000 | 0.000 | 0.001 | 0.050 | 0.000 | 76.6 | 0.39 |
| 0.0 | 0.001 | 0.049 | 0.001 | 0.002 | 0.005 | 0.293 | 0.002 | 202 | 1.04 |
| 0.2 | 0.002 | 0.120 | 0.001 | 0.006 | 0.012 | 0.709 | 0.004 | 374 | 1.96 |
| 0.4 | 0.003 | 0.169 | 0.002 | 0.010 | 0.019 | 1.010 | 0.005 | 539 | 2.83 |
| 0.6 | 0.002 | 0.164 | 0.002 | 0.011 | 0.019 | 1.183 | 0.004 | 682 | 3.53 |
| 0.8 | 0.002 | 0.158 | 0.003 | 0.013 | 0.015 | 1.612 | 0.004 | 785 | 3.98 |
| 1.0 | 0.002 | 0.143 | 0.004 | 0.014 | 0.013 | 1.653 | 0.004 | 759 | 3.8 |
| 1.2 | 0.001 | 0.094 | 0.004 | 0.007 | 0.009 | 1.060 | 0.003 | 591 | 2.92 |
| 1.4 | 0.001 | 0.064 | 0.002 | 0.003 | 0.007 | 0.604 | 0.002 | 411 | 2.01 |
| 1.6 | 0.001 | 0.066 | 0.002 | 0.002 | 0.008 | 0.502 | 0.002 | 330 | 1.6 |
| 1.8 | 0.002 | 0.067 | 0.002 | 0.002 | 0.009 | 0.608 | 0.002 | 334 | 1.63 |
| 2.0 | 0.004 | 0.074 | 0.002 | 0.003 | 0.011 | 0.724 | 0.002 | 340 | 1.67 |
| 2.2 | 0.004 | 0.061 | 0.002 | 0.003 | 0.009 | 0.585 | 0.002 | 287 | 1.42 |
| 2.4 | 0.002 | 0.025 | 0.001 | 0.001 | 0.004 | 0.288 | 0.001 | 194 | 0.966 |
| 2.6 | 0.002 | 0.015 | 0.001 | 0.001 | 0.002 | 0.189 | 0.001 | 121 | 0.609 |
| 2.8 | 0.001 | 0.043 | 0.001 | 0.000 | 0.004 | 0.127 | 0.002 | 80.7 | 0.457 |
| 3.0 | 0.001 | 0.143 | 0.000 | 0.000 | 0.011 | 0.051 | 0.006 | 65.1 | 0.482 |
| 3.2 | 0.001 | 0.268 | 0.000 | 0.002 | 0.022 | 0.046 | 0.010 | 69.8 | 0.647 |
| 3.4 | 0.001 | 0.348 | 0.000 | 0.004 | 0.030 | 0.059 | 0.013 | 84.3 | 0.851 |
| 3.6 | 0.002 | 0.347 | 0.000 | 0.005 | 0.029 | 0.081 | 0.013 | 96.1 | 0.993 |
| 3.8 | 0.002 | 0.316 | 0.000 | 0.007 | 0.025 | 0.099 | 0.012 | 100 | 1.06 |
| 4.0 | 0.002 | 0.261 | 0.000 | 0.009 | 0.019 | 0.093 | 0.009 | 101 | 1.12 |
| 4.2 | 0.002 | 0.263 | 0.000 | 0.012 | 0.019 | 0.098 | 0.009 | 108 | 1.27 |
| 4.4 | 0.002 | 0.308 | 0.000 | 0.015 | 0.025 | 0.110 | 0.009 | 129 | 1.53 |
| 4.6 | 0.003 | 0.406 | 0.001 | 0.018 | 0.035 | 0.153 | 0.011 | 167 | 1.84 |
| 4.8 | 0.002 | 0.504 | 0.001 | 0.017 | 0.037 | 0.234 | 0.011 | 219 | 2.11 |
| 5.0 | 0.002 | 0.665 | 0.001 | 0.015 | 0.038 | 0.384 | 0.011 | 263 | 2.27 |
| 5.2 | 0.002 | 0.658 | 0.001 | 0.016 | 0.039 | 0.388 | 0.010 | 262 | 2.23 |
| 5.4 | 0.002 | 0.427 | 0.001 | 0.016 | 0.030 | 0.243 | 0.007 | 221 | 1.95 |
| 5.6 | 0.001 | 0.305 | 0.001 | 0.012 | 0.020 | 0.207 | 0.005 | 184 | 1.64 |
| 5.8 | 0.001 | 0.315 | 0.001 | 0.011 | 0.019 | 0.241 | 0.004 | 169 | 1.5 |
| 6.0 | 0.002 | 0.298 | 0.001 | 0.010 | 0.021 | 0.201 | 0.003 | 163 | 1.53 |
| 6.2 | 0.002 | 0.323 | 0.000 | 0.014 | 0.031 | 0.175 | 0.003 | 162 | 1.78 |
| 6.4 | 0.003 | 0.373 | 0.000 | 0.020 | 0.043 | 0.161 | 0.003 | 166 | 2.21 |
| 6.6 | 0.004 | 0.372 | 0.000 | 0.034 | 0.040 | 0.139 | 0.003 | 169 | 2.76 |
| 6.8 | 0.005 | 0.349 | 0.000 | 0.052 | 0.029 | 0.123 | 0.003 | 169 | 3.25 |
| 7.0 | 0.005 | 0.350 | 0.000 | 0.062 | 0.026 | 0.121 | 0.003 | 161 | 3.38 |
| 7.2 | 0.004 | 0.276 | 0.000 | 0.049 | 0.023 | 0.093 | 0.002 | 138 | 2.98 |
| 7.4 | 0.003 | 0.207 | 0.000 | 0.034 | 0.021 | 0.074 | 0.002 | 107 | 2.25 |
| 7.6 | 0.002 | 0.130 | 0.000 | 0.020 | 0.013 | 0.052 | 0.001 | 75 | 1.53 |
| 7.8 | 0.002 | 0.079 | 0.000 | 0.012 | 0.007 | 0.036 | 0.001 | 50.1 | 0.996 |
| 8.0 | 0.001 | 0.054 | 0.000 | 0.010 | 0.004 | 0.025 | 0.001 | 33 | 0.67 |
| 8.2 | 0.001 | 0.033 | 0.000 | 0.007 | 0.002 | 0.014 | 0.000 | 20.9 | 0.453 |
| 8.4 | 0.000 | 0.018 | 0.000 | 0.005 | 0.001 | 0.008 | 0.000 | 11.9 | 0.278 |
| 8.6 | 0.000 | 0.007 | 0.000 | 0.002 | 0.000 | 0.003 | 0.000 | 5.61 | 0.139 |
| 8.8 | 0.000 | 0.001 | 0.000 | 0.000 | 0.000 | 0.000 | 0.000 | 1.99 | 0.0516 |
| 19.2 | 0.003 | 0.000 | 0.000 | 0.000 | 0.000 | 0.000 | 0.000 | 79.7 | 1.53 |
| 19.4 | 0.094 | 0.000 | 0.000 | 0.000 | 0.004 | 0.006 | 0.001 | 312 | 6.01 |
| 19.6 | 0.628 | 0.000 | 0.000 | 0.003 | 0.028 | 0.038 | 0.007 | 723 | 14 |
| 19.8 | 1.218 | 0.001 | 0.000 | 0.012 | 0.054 | 0.071 | 0.014 | 1020 | 19.8 |
| 20.0 | 0.894 | 0.001 | 0.000 | 0.016 | 0.039 | 0.045 | 0.011 | 911 | 17.8 |
| 20.2 | 0.346 | 0.001 | 0.000 | 0.010 | 0.017 | 0.012 | 0.005 | 569 | 11.3 |
| 20.4 | 0.179 | 0.001 | 0.000 | 0.009 | 0.011 | 0.003 | 0.002 | 320 | 6.49 |
| 20.6 | 0.186 | 0.001 | 0.000 | 0.012 | 0.011 | 0.002 | 0.002 | 228 | 4.75 |
| 20.8 | 0.152 | 0.001 | 0.000 | 0.013 | 0.008 | 0.002 | 0.001 | 200 | 4.28 |
| 21.0 | 0.157 | 0.001 | 0.000 | 0.017 | 0.006 | 0.002 | 0.001 | 185 | 4.05 |
| 21.2 | 0.148 | 0.001 | 0.000 | 0.018 | 0.004 | 0.002 | 0.001 | 158 | 3.51 |
| 21.4 | 0.086 | 0.000 | 0.000 | 0.012 | 0.002 | 0.001 | 0.000 | 108 | 2.41 |
| 21.6 | 0.029 | 0.000 | 0.000 | 0.004 | 0.000 | 0.000 | 0.000 | 53.3 | 1.21 |
| 21.8 | 0.004 | 0.000 | 0.000 | 0.001 | 0.000 | 0.000 | 0.000 | 18.4 | 0.42 |

The peaks at 1.5 keV are below. A peak's place in LAK is the energy that has the same share of the electrons above it.

| Phase | Binding energy (eV) | In LAK (eV) | Height (b/eV per atom) | Made of |
| --- | --- | --- | --- | --- |
| Co3O4 | 0.9 ± 0.3 | 1.2 | 793 | Co d 95% |
| Co3O4 | 5.1 ± <0.1 | 5.1 | 270 | Co d 65%, O p 18%, Co p 11% |
| Co3O4 | 19.8 ± 0.6 | 20.4 | 1020 | O s 94% |

### PbO2, a competing phase

In r²SCAN, on a 8×7×6 mesh, the Fermi level is at 2.1788 eV. The settings and the last cycles are below, and then, as a sample of VASP's projections, those of the highest filled band at the first k-point. The atoms are 8 O, 4 Pb, in that order.

```
ENCUT = 500
ISMEAR = 0
SIGMA = 0.1
METAGGA = R2SCAN
LORBIT = 1
RWIGS = 0.85 1.45

       N       E                     dE             d eps       ncg     rms          rms(c)
DAV:   7    -0.283739852864E+03   -0.30856E-04   -0.84312E-06  8268   0.366E-02    0.199E-03
DAV:   8    -0.283739860822E+03   -0.79581E-05   -0.60876E-06  8296   0.349E-02
   1 F= -.28373986E+03 E0= -.28373936E+03  d E =-.100925E-02

band    57 # energy    2.11236970 # occ.  1.65275751
ion      s     py     pz     px    dxy    dyz    dz2    dxz  x2-y2  fy3x2   fxyz   fyz2    fz3   fxz2   fzx2    fx3    tot
    1  0.000  0.067  0.020  0.003  0.000  0.000  0.000  0.000  0.000  0.000  0.000  0.000  0.000  0.000  0.000  0.000  0.090
    2  0.000  0.067  0.020  0.003  0.000  0.000  0.000  0.000  0.000  0.000  0.000  0.000  0.000  0.000  0.000  0.000  0.090
    3  0.000  0.067  0.020  0.003  0.000  0.000  0.000  0.000  0.000  0.000  0.000  0.000  0.000  0.000  0.000  0.000  0.090
    4  0.000  0.067  0.020  0.003  0.000  0.000  0.000  0.000  0.000  0.000  0.000  0.000  0.000  0.000  0.000  0.000  0.090
    5  0.000  0.067  0.020  0.003  0.000  0.000  0.000  0.000  0.000  0.000  0.000  0.000  0.000  0.000  0.000  0.000  0.090
    6  0.000  0.067  0.020  0.003  0.000  0.000  0.000  0.000  0.000  0.000  0.000  0.000  0.000  0.000  0.000  0.000  0.090
    7  0.000  0.067  0.020  0.003  0.000  0.000  0.000  0.000  0.000  0.000  0.000  0.000  0.000  0.000  0.000  0.000  0.090
    8  0.000  0.067  0.020  0.003  0.000  0.000  0.000  0.000  0.000  0.000  0.000  0.000  0.000  0.000  0.000  0.000  0.090
    9  0.000  0.000  0.000  0.001  0.008  0.000  0.000  0.000  0.000  0.000  0.000  0.000  0.001  0.000  0.000  0.000  0.011
   10  0.000  0.000  0.000  0.001  0.008  0.000  0.000  0.000  0.000  0.000  0.000  0.000  0.001  0.000  0.000  0.000  0.011
   11  0.000  0.000  0.000  0.001  0.008  0.000  0.000  0.000  0.000  0.000  0.000  0.000  0.001  0.000  0.000  0.000  0.011
   12  0.000  0.000  0.000  0.001  0.008  0.000  0.000  0.000  0.000  0.000  0.000  0.000  0.001  0.000  0.000  0.000  0.011
tot    0.001  0.537  0.160  0.026  0.033  0.002  0.000  0.000  0.000  0.000  0.000  0.000  0.005  0.000  0.000  0.000  0.764
```

In LAK, on a 8×7×6 mesh, the Fermi level is at 2.3832 eV. The settings and the last cycles are below, and then, as a sample of VASP's projections, those of the highest filled band at the first k-point. The atoms are 8 O, 4 Pb, in that order.

```
ENCUT = 500
ISMEAR = 0
SIGMA = 0.1
METAGGA = LAK
LORBIT = 1
RWIGS = 0.85 1.45

       N       E                     dE             d eps       ncg     rms          rms(c)
DAV:   9     0.167858109909E+03   -0.22209E-04   -0.66328E-06  7872   0.279E-02    0.171E-03
DAV:  10     0.167858100345E+03   -0.95641E-05   -0.35904E-06  8136   0.300E-02
   1 F= 0.16785810E+03 E0= 0.16785862E+03  d E =-.103251E-02

band    57 # energy    2.31314438 # occ.  1.67787581
ion      s     py     pz     px    dxy    dyz    dz2    dxz  x2-y2  fy3x2   fxyz   fyz2    fz3   fxz2   fzx2    fx3    tot
    1  0.000  0.064  0.021  0.004  0.000  0.000  0.000  0.000  0.000  0.000  0.000  0.000  0.000  0.000  0.000  0.000  0.090
    2  0.000  0.064  0.021  0.004  0.000  0.000  0.000  0.000  0.000  0.000  0.000  0.000  0.000  0.000  0.000  0.000  0.090
    3  0.000  0.064  0.021  0.004  0.000  0.000  0.000  0.000  0.000  0.000  0.000  0.000  0.000  0.000  0.000  0.000  0.090
    4  0.000  0.064  0.021  0.004  0.000  0.000  0.000  0.000  0.000  0.000  0.000  0.000  0.000  0.000  0.000  0.000  0.090
    5  0.000  0.064  0.021  0.004  0.000  0.000  0.000  0.000  0.000  0.000  0.000  0.000  0.000  0.000  0.000  0.000  0.090
    6  0.000  0.064  0.021  0.004  0.000  0.000  0.000  0.000  0.000  0.000  0.000  0.000  0.000  0.000  0.000  0.000  0.090
    7  0.000  0.064  0.021  0.004  0.000  0.000  0.000  0.000  0.000  0.000  0.000  0.000  0.000  0.000  0.000  0.000  0.090
    8  0.000  0.064  0.021  0.004  0.000  0.000  0.000  0.000  0.000  0.000  0.000  0.000  0.000  0.000  0.000  0.000  0.090
    9  0.000  0.000  0.000  0.001  0.007  0.000  0.000  0.000  0.000  0.000  0.000  0.000  0.001  0.000  0.000  0.000  0.010
   10  0.000  0.000  0.000  0.001  0.007  0.000  0.000  0.000  0.000  0.000  0.000  0.000  0.001  0.000  0.000  0.000  0.010
   11  0.000  0.000  0.000  0.001  0.007  0.000  0.000  0.000  0.000  0.000  0.000  0.000  0.001  0.000  0.000  0.000  0.010
   12  0.000  0.000  0.000  0.001  0.007  0.000  0.000  0.000  0.000  0.000  0.000  0.000  0.001  0.000  0.000  0.000  0.010
tot    0.001  0.514  0.172  0.035  0.030  0.001  0.000  0.000  0.000  0.000  0.000  0.000  0.006  0.000  0.000  0.000  0.758
```

The filled states of r²SCAN, per eV and atom, summed from VASP's projections with a Gaussian of standard deviation 0.15 eV, and the two spectra in barns per eV and atom, are below. Rows with next to no filled states are left out.

| Binding energy (eV) | O s | O p | Pb s | Pb p | Pb d | Pb f | At 1.5 keV | At 6 keV |
| --- | --- | --- | --- | --- | --- | --- | --- | --- |
| -0.2 | 0.000 | 0.008 | 0.000 | 0.000 | 0.000 | 0.000 | 21.8 | 0.629 |
| 0.0 | 0.000 | 0.150 | 0.000 | 0.001 | 0.005 | 0.002 | 84.5 | 2.5 |
| 0.2 | 0.001 | 0.758 | 0.002 | 0.004 | 0.031 | 0.012 | 205 | 6.27 |
| 0.4 | 0.002 | 1.300 | 0.003 | 0.008 | 0.075 | 0.021 | 324 | 10.2 |
| 0.6 | 0.002 | 1.179 | 0.003 | 0.011 | 0.079 | 0.021 | 357 | 11.6 |
| 0.8 | 0.003 | 0.867 | 0.003 | 0.014 | 0.055 | 0.017 | 304 | 10.1 |
| 1.0 | 0.003 | 0.589 | 0.002 | 0.017 | 0.036 | 0.012 | 232 | 7.9 |
| 1.2 | 0.005 | 0.470 | 0.003 | 0.022 | 0.028 | 0.010 | 186 | 6.62 |
| 1.4 | 0.006 | 0.434 | 0.004 | 0.028 | 0.024 | 0.010 | 165 | 6.15 |
| 1.6 | 0.006 | 0.392 | 0.005 | 0.033 | 0.021 | 0.009 | 153 | 5.94 |
| 1.8 | 0.006 | 0.342 | 0.005 | 0.038 | 0.018 | 0.008 | 144 | 5.8 |
| 2.0 | 0.006 | 0.317 | 0.004 | 0.041 | 0.016 | 0.008 | 140 | 5.84 |
| 2.2 | 0.007 | 0.305 | 0.005 | 0.045 | 0.016 | 0.007 | 144 | 6.19 |
| 2.4 | 0.008 | 0.335 | 0.007 | 0.055 | 0.018 | 0.008 | 152 | 6.73 |
| 2.6 | 0.008 | 0.328 | 0.007 | 0.061 | 0.016 | 0.008 | 158 | 7.18 |
| 2.8 | 0.008 | 0.327 | 0.007 | 0.068 | 0.016 | 0.007 | 163 | 7.55 |
| 3.0 | 0.008 | 0.322 | 0.008 | 0.072 | 0.016 | 0.007 | 167 | 7.94 |
| 3.2 | 0.008 | 0.343 | 0.009 | 0.082 | 0.015 | 0.007 | 170 | 8.21 |
| 3.4 | 0.007 | 0.330 | 0.009 | 0.084 | 0.013 | 0.007 | 164 | 8.09 |
| 3.6 | 0.005 | 0.288 | 0.008 | 0.079 | 0.011 | 0.006 | 151 | 7.61 |
| 3.8 | 0.004 | 0.257 | 0.008 | 0.076 | 0.010 | 0.005 | 135 | 6.93 |
| 4.0 | 0.004 | 0.222 | 0.007 | 0.070 | 0.008 | 0.004 | 111 | 5.82 |
| 4.2 | 0.003 | 0.134 | 0.007 | 0.044 | 0.005 | 0.002 | 78.3 | 4.15 |
| 4.4 | 0.003 | 0.050 | 0.008 | 0.016 | 0.002 | 0.001 | 47.1 | 2.56 |
| 4.6 | 0.003 | 0.022 | 0.013 | 0.005 | 0.001 | 0.001 | 29.3 | 1.65 |
| 4.8 | 0.003 | 0.016 | 0.012 | 0.004 | 0.001 | 0.000 | 23.8 | 1.38 |
| 5.0 | 0.003 | 0.014 | 0.014 | 0.003 | 0.001 | 0.000 | 26.3 | 1.56 |
| 5.2 | 0.005 | 0.023 | 0.023 | 0.004 | 0.001 | 0.001 | 34.4 | 2.05 |
| 5.4 | 0.007 | 0.028 | 0.031 | 0.004 | 0.001 | 0.001 | 43.6 | 2.6 |
| 5.6 | 0.007 | 0.028 | 0.033 | 0.004 | 0.002 | 0.001 | 52.6 | 3.14 |
| 5.8 | 0.009 | 0.035 | 0.044 | 0.005 | 0.002 | 0.001 | 64.4 | 3.86 |
| 6.0 | 0.010 | 0.041 | 0.053 | 0.005 | 0.003 | 0.001 | 80 | 4.81 |
| 6.2 | 0.012 | 0.051 | 0.069 | 0.006 | 0.004 | 0.001 | 97 | 5.87 |
| 6.4 | 0.014 | 0.061 | 0.085 | 0.006 | 0.005 | 0.001 | 111 | 6.8 |
| 6.6 | 0.013 | 0.059 | 0.087 | 0.005 | 0.005 | 0.001 | 122 | 7.62 |
| 6.8 | 0.012 | 0.067 | 0.103 | 0.006 | 0.005 | 0.001 | 141 | 8.94 |
| 7.0 | 0.014 | 0.089 | 0.142 | 0.007 | 0.005 | 0.002 | 166 | 10.8 |
| 7.2 | 0.013 | 0.105 | 0.172 | 0.007 | 0.006 | 0.001 | 184 | 12.1 |
| 7.4 | 0.011 | 0.104 | 0.175 | 0.007 | 0.006 | 0.001 | 173 | 11.5 |
| 7.6 | 0.006 | 0.066 | 0.114 | 0.003 | 0.004 | 0.001 | 129 | 8.67 |
| 7.8 | 0.003 | 0.033 | 0.060 | 0.001 | 0.002 | 0.001 | 79.1 | 5.34 |
| 8.0 | 0.001 | 0.019 | 0.035 | 0.000 | 0.001 | 0.000 | 41.4 | 2.82 |
| 8.2 | 0.000 | 0.005 | 0.010 | 0.000 | 0.000 | 0.000 | 17.8 | 1.22 |
| 8.4 | 0.000 | 0.001 | 0.001 | 0.000 | 0.000 | 0.000 | 5.48 | 0.379 |
| 13.0 | 0.000 | 0.000 | 0.000 | 0.000 | 0.001 | 0.000 | 65.8 | 2.5 |
| 13.2 | 0.008 | 0.000 | 0.000 | 0.000 | 0.020 | 0.000 | 270 | 10.2 |
| 13.4 | 0.054 | 0.001 | 0.002 | 0.001 | 0.143 | 0.000 | 679 | 25.8 |
| 13.6 | 0.115 | 0.004 | 0.004 | 0.003 | 0.311 | 0.001 | 1130 | 43 |
| 13.8 | 0.124 | 0.005 | 0.004 | 0.004 | 0.353 | 0.001 | 1390 | 53.2 |
| 14.0 | 0.113 | 0.006 | 0.005 | 0.004 | 0.348 | 0.001 | 1470 | 56.2 |
| 14.2 | 0.100 | 0.006 | 0.005 | 0.004 | 0.345 | 0.001 | 1490 | 57.2 |
| 14.4 | 0.093 | 0.007 | 0.006 | 0.005 | 0.370 | 0.001 | 1540 | 59.4 |
| 14.6 | 0.077 | 0.006 | 0.005 | 0.004 | 0.361 | 0.001 | 1810 | 70.3 |
| 14.8 | 0.067 | 0.007 | 0.004 | 0.004 | 0.453 | 0.001 | 3000 | 118 |
| 15.0 | 0.070 | 0.009 | 0.004 | 0.005 | 1.068 | 0.001 | 6180 | 245 |
| 15.2 | 0.050 | 0.013 | 0.004 | 0.003 | 3.139 | 0.001 | 10600 | 421 |
| 15.4 | 0.026 | 0.029 | 0.004 | 0.002 | 4.390 | 0.000 | 12500 | 496 |
| 15.6 | 0.013 | 0.037 | 0.002 | 0.002 | 2.698 | 0.000 | 9600 | 381 |
| 15.8 | 0.003 | 0.014 | 0.001 | 0.000 | 0.731 | 0.000 | 4750 | 189 |
| 16.0 | 0.000 | 0.001 | 0.000 | 0.000 | 0.059 | 0.000 | 1490 | 59.1 |
| 16.2 | 0.000 | 0.000 | 0.000 | 0.000 | 0.001 | 0.000 | 285 | 11.3 |
| 17.4 | 0.006 | 0.000 | 0.000 | 0.000 | 0.001 | 0.000 | 85.7 | 2.44 |
| 17.6 | 0.088 | 0.000 | 0.001 | 0.004 | 0.013 | 0.001 | 295 | 8.53 |
| 17.8 | 0.355 | 0.001 | 0.005 | 0.017 | 0.062 | 0.005 | 667 | 19.7 |
| 18.0 | 0.568 | 0.002 | 0.009 | 0.026 | 0.131 | 0.007 | 1080 | 32.8 |
| 18.2 | 0.622 | 0.002 | 0.013 | 0.024 | 0.197 | 0.007 | 1420 | 44.3 |
| 18.4 | 0.624 | 0.002 | 0.018 | 0.018 | 0.244 | 0.005 | 1650 | 52.6 |
| 18.6 | 0.705 | 0.002 | 0.031 | 0.015 | 0.299 | 0.004 | 1670 | 54.1 |
| 18.8 | 0.585 | 0.001 | 0.037 | 0.009 | 0.232 | 0.002 | 1330 | 42.9 |
| 19.0 | 0.224 | 0.000 | 0.022 | 0.003 | 0.066 | 0.001 | 727 | 23.4 |
| 19.2 | 0.038 | 0.000 | 0.005 | 0.000 | 0.006 | 0.000 | 258 | 8.22 |
| 19.4 | 0.003 | 0.000 | 0.000 | 0.000 | 0.000 | 0.000 | 58 | 1.82 |

The peaks at 1.5 keV are below. A peak's place in LAK is the energy that has the same share of the electrons above it.

| Phase | Binding energy (eV) | In LAK (eV) | Height (b/eV per atom) | Made of |
| --- | --- | --- | --- | --- |
| PbO2 | 0.6 ± <0.1 | 0.6 | 357 | Pb d 72%, O p 24% |
| PbO2 | 3.2 ± <0.1 | 3.2 | 170 | Pb p 41%, Pb d 34%, O p 16% |
| PbO2 | 7.2 ± 0.1 | 7.1 | 184 | Pb s 73%, Pb d 12% |
| PbO2 | 15.4 ± 0.2 | 15.6 | 12500 | Pb d 100% |
| PbO2 | 18.5 ± 0.4 | 18.9 | 1700 | Pb d 57%, O s 41% |

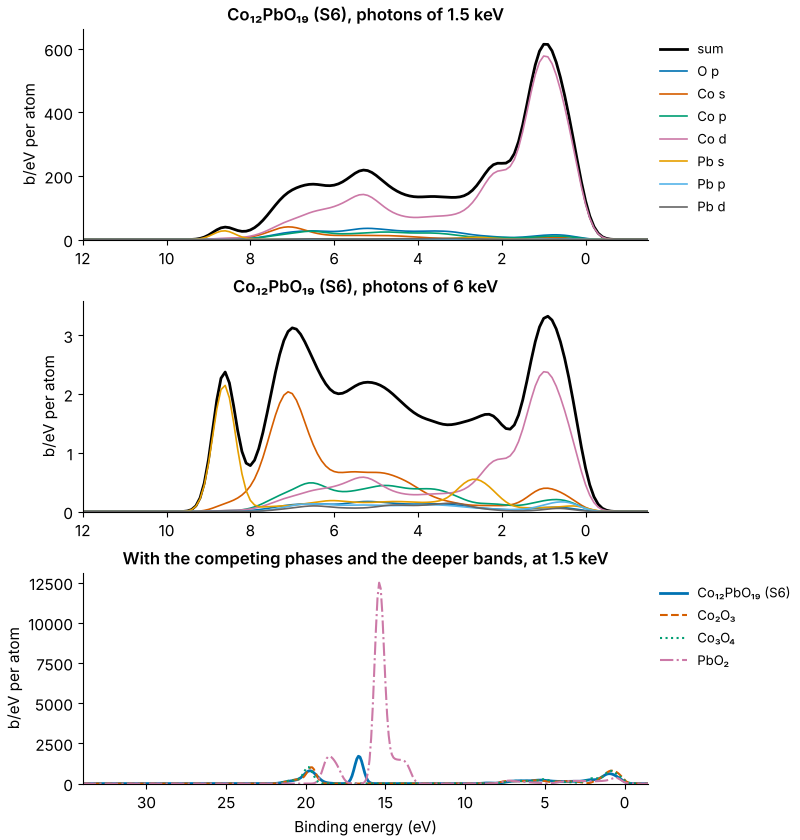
The valence photoemission of Co12PbO19 (S6) in r²SCAN without spin–orbit coupling, by orbital at two photon energies, and beside its competing phases. Each crystal's energies are counted from its own valence top, or Fermi level if it has no gap, and lines are drawn 0.6 eV wide. The first two panels are scaled to the upper band, so a deeper peak may run off them.

### Wall times

Each is the whole time from the start to the converged result. Like runs can differ several times over from one machine to another.

```
VASP, r²SCAN, valence states, Co12PbO19 (S6), 64 atoms, 500 eV, 6×6×2 k-points: 118.3 min on 60 virtual CPU cores (AMD EPYC)
VASP, LAK, valence states, Co12PbO19 (S6), 64 atoms, 500 eV, 6×6×2 k-points: 115.6 min on 60 virtual CPU cores (AMD EPYC)
VASP, r²SCAN, valence states, Co2O3, 10 atoms, 500 eV, 7×7×6 k-points: 1.1 min on 16 virtual CPU cores (Intel(R) Xeon(R) Processor)
VASP, LAK, valence states, Co2O3, 10 atoms, 500 eV, 7×7×6 k-points: 1.4 min on 16 virtual CPU cores (AMD EPYC)
VASP, r²SCAN, valence states, Co3O4, 14 atoms, 500 eV, 6×6×6 k-points: 2.1 min on 16 virtual CPU cores (AMD EPYC)
VASP, LAK, valence states, Co3O4, 14 atoms, 500 eV, 6×6×6 k-points: 3.0 min on 16 virtual CPU cores (AMD EPYC)
VASP, r²SCAN, valence states, PbO2, 12 atoms, 500 eV, 8×7×6 k-points: 1.6 min on 16 virtual CPU cores (AMD EPYC)
VASP, LAK, valence states, PbO2, 12 atoms, 500 eV, 8×7×6 k-points: 4.5 min on 16 virtual CPU cores (AMD EPYC)
```

## Surface energies, cleavage and equilibrium shape of Co₁₂PbO₁₉, polymorph S6

### Set-up

The slabs are cut from polymorph S6, as DFT relaxed it. All the spins start parallel, as in the crystal's lowest order by the magnetic study's r²SCAN+U in our DFT code. No other order or filling of the orbitals was tried in the slabs. Here U is 2.3 eV on Co, as calculated for polymorph S2. The crystal's cell and atoms were relaxed without U, and are kept. Miller indices refer to the conventional P1 cell with a = 5.603, b = 5.640 and c = 22.084 Å, α = 95.0°, β = 90.0° and γ = 119.8°.

A face's energy γ is what it costs to make a unit of its area, found from a slab with two faces: γ = (E_slab − N e_crystal)/2A, where the slab has N atoms and A is the area of one side. It sets which faces a crystal shows, where it cleaves, and how much small particles or thin films pay for their surface.

The many faces and cuts are ranked first in PET-OMat, an open machine-learned potential trained on PBE and PBE+U, with the D3 dispersion correction added. D3 alone treats Co as Cu. The faces tried are the lattice's densest planes and those whose planes of atoms lie furthest apart. Each is cut between every two planes of atoms, through a plane whose atoms can be shared between the two sides, and along the path that breaks the weakest bonds, which needn't be flat. Every slab has the crystal's own composition. The lowest cuts are relaxed with their middle held, first in their own symmetry and then after a random shake of 0.1 Å.

### The ranking in PET-OMat

| Face | Spacing of lattice planes (Å) | Widest empty space between planes of atoms (Å) | Faces of its kind, with their opposites |
| --- | --- | --- | --- |
| (001) | 21.97 | 1.42 | 2 |
| (010) | 4.87 | 0.24 | 2 |
| (0 1 −1) | 4.86 | 0.40 | 2 |
| (100) | 4.86 | 0.32 | 2 |
| (1 −1 0) | 4.86 | 0.32 | 2 |
| (1 0 −1) | 4.79 | 0.33 | 2 |
| (1 −1 1) | 4.79 | 0.32 | 2 |
| (−1 1 1) | 4.69 | 0.33 | 2 |
| (101) | 4.69 | 0.33 | 2 |
| (011) | 4.66 | 0.35 | 2 |
| (2 −1 0) | 2.80 | 1.21 | 2 |
| (2 2 −1) | 1.41 | 0.76 | 2 |
| (2 −4 1) | 1.41 | 0.75 | 2 |
| (0 2 −1) | 2.45 | 0.56 | 2 |

(2 −1 0), (2 2 −1), (2 −4 1) and (0 2 −1) gave no usable slab, being too large or rejected as below.

For the cuts that were relaxed the program returned the following, with energies in J/m². Each relaxation has at most 90 steps, and a shake is kept only if it gains over 0.02 J/m² and 4%. A result is rejected if an atom moves over 3 Å, atoms come too close, the slab swells by 2.4 Å or its surface energy falls below −0.03 J/m², which may also drop a real reconstruction. Broken bonds are counted for one surface cell, whose area is given. A bond's cutoff is put in the widest gap among that pair's distances in the crystal, between 1.15 and 1.4 times the shortest, which gives 3.08 Å for Co–Co, 2.21 Å for Co–O and 3.07 Å for Pb–O.

| Face | Atoms | Area (Å²) | Like sides | Broken bonds | Largest move (Å) | As cut | Relaxed | Shaken |
| --- | --- | --- | --- | --- | --- | --- | --- | --- |
| (001) | 64 | 27.4 | no | 2 Co–O, 1 Co–Co | 0.37 | 0.891 | 0.666 | 0.666 |
| (001) | 128 | 54.9 | no | 5 Co–O, 1 Co–Co | 1.17 | 1.353 | 1.028 | 1.028 |
| (001) | 128 | 54.9 | no | 5 Co–O, 1 Co–Co | 1.19 | 1.352 | 1.030 | 1.030 |
| (001) | 64 | 27.4 | no | 4 Co–O, 3 Pb–O, 1 Co–Co | 0.32 | 1.494 | 1.143 | 1.143 |
| (1 −1 1) | 128 | 125.7 | no | 18 Co–O, 7 Pb–O, 9 Co–Co | 0.73 | 1.762 | 1.554 | 1.554 |
| (010) | 128 | 123.7 | no | 18 Co–O, 9 Co–Co, 7 Pb–O | 0.59 | 1.756 | 1.555 | 1.556 |
| (1 0 −1) | 128 | 125.7 | no | 7 Pb–O, 18 Co–O, 9 Co–Co | 0.72 | 1.765 | 1.556 | 1.556 |
| (010) | 128 | 123.7 | no | 18 Co–O, 9 Co–Co, 7 Pb–O | 0.45 | 1.781 | 1.585 | 1.585 |
| (1 0 −1) | 128 | 125.7 | no | 7 Pb–O, 18 Co–O, 9 Co–Co | 0.47 | 1.782 | 1.593 | 1.593 |
| (1 −1 1) | 128 | 125.7 | no | 9 Co–Co, 18 Co–O, 7 Pb–O | 0.47 | 1.785 | 1.594 | 1.594 |
| (010) | 128 | 123.7 | no | 9 Pb–O, 18 Co–O, 9 Co–Co | 0.63 | 1.839 | 1.613 | 1.613 |
| (0 1 −1) | 128 | 124.0 | no | 19 Co–O, 10 Co–Co, 8 Pb–O | 0.89 | 1.941 | 1.633 | 1.633 |
| (011) | 128 | 129.4 | no | 20 Co–O, 10 Co–Co, 6 Pb–O | 0.58 | 1.906 | 1.682 | 1.682 |
| (1 −1 0) | 128 | 124.1 | no | 19 Co–O, 10 Co–Co, 7 Pb–O | 0.69 | 1.938 | 1.689 | 1.689 |
| (100) | 128 | 124.1 | no | 7 Pb–O, 19 Co–O, 10 Co–Co | 0.67 | 1.942 | 1.694 | 1.694 |
| (101) | 128 | 128.4 | no | 21 Co–O, 6 Pb–O, 11 Co–Co | 1.15 | 1.978 | 1.699 | 1.699 |
| (−1 1 1) | 128 | 128.4 | no | 21 Co–O, 6 Pb–O, 11 Co–Co | 1.15 | 1.984 | 1.704 | 1.704 |
| (011) | 128 | 129.4 | no | 20 Co–O, 10 Co–Co, 6 Pb–O | 0.33 | 1.924 | 1.710 | 1.710 |
| (100) | 128 | 124.1 | no | 7 Pb–O, 19 Co–O, 9 Co–Co | 0.46 | 1.980 | 1.726 | 1.726 |
| (1 −1 0) | 128 | 124.1 | no | 19 Co–O, 9 Co–Co, 7 Pb–O | 0.49 | 1.987 | 1.734 | 1.734 |
| (011) | 128 | 129.4 | no | 20 Co–O, 8 Pb–O, 10 Co–Co | 0.67 | 1.986 | 1.738 | 1.738 |
| (0 1 −1) | 128 | 124.0 | no | 9 Co–Co, 19 Co–O, 7 Pb–O | 0.46 | 1.939 | 1.741 | 1.741 |
| (0 1 −1) | 128 | 124.0 | no | 19 Co–O, 10 Co–Co, 9 Pb–O | 0.66 | 2.010 | 1.750 | 1.750 |
| (1 −1 0) | 128 | 124.1 | no | 20 Co–O, 10 Co–Co, 6 Pb–O | 0.83 | 2.013 | 1.825 | 1.825 |
| (100) | 128 | 124.1 | no | 20 Co–O, 10 Co–Co, 6 Pb–O | 0.82 | 2.011 | 1.828 | 1.828 |
| (−1 1 1) | 128 | 128.4 | no | 21 Co–O, 11 Co–Co, 6 Pb–O | 0.83 | 2.098 | 1.841 | 1.841 |
| (101) | 128 | 128.4 | no | 6 Pb–O, 21 Co–O, 11 Co–Co | 0.84 | 2.098 | 1.844 | 1.844 |
| (101) | 128 | 128.4 | no | 6 Pb–O, 21 Co–O, 10 Co–Co | 0.44 | 2.132 | 1.878 | 1.878 |
| (−1 1 1) | 128 | 128.4 | no | 21 Co–O, 10 Co–Co, 6 Pb–O | 0.43 | 2.143 | 1.882 | 1.882 |

A face's best cut is its lowest, though a tie within 5% goes to one with like sides, and then to the one with fewest atoms. The whole ranking took 11 minutes on a machine with 16 CPU cores.

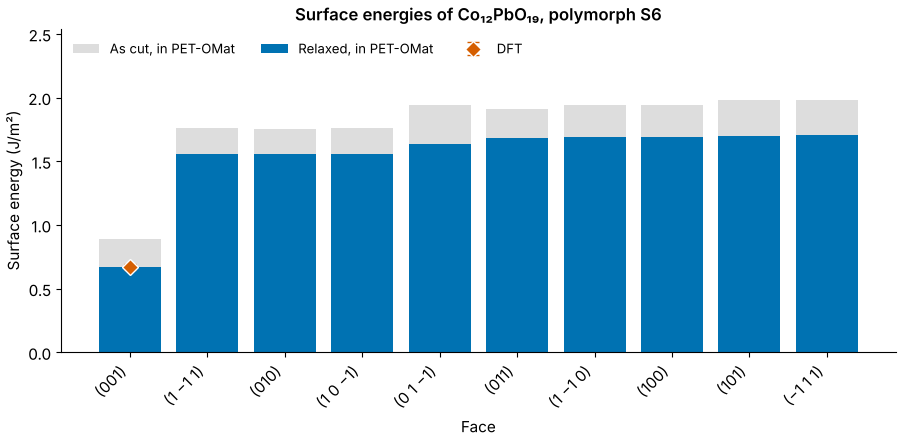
The energy of each face's best cut, before and after relaxing in PET-OMat, and in DFT for the faces that were run there, with their numerical errors where those are larger than the markers.

### The equilibrium shape

By Wulff's construction, the shape of least surface energy for its volume has each face at a distance from the centre in proportion to its γ. A face whose plane lies outside the others' doesn't appear. Where a slab's sides differ, both get their mean energy.

| Face | γ (J/m²) | Share of the area |
| --- | --- | --- |
| (001) | 0.666 | 52% |
| (1 −1 1) | 1.554 | 13% |
| (010) | 1.555 | 13% |
| (1 0 −1) | 1.556 | 13% |
| (0 1 −1) | 1.633 | 3% |
| (011) | 1.682 | none |
| (1 −1 0) | 1.689 | none |
| (100) | 1.694 | none |
| (101) | 1.699 | 3% |
| (−1 1 1) | 1.704 | 3% |

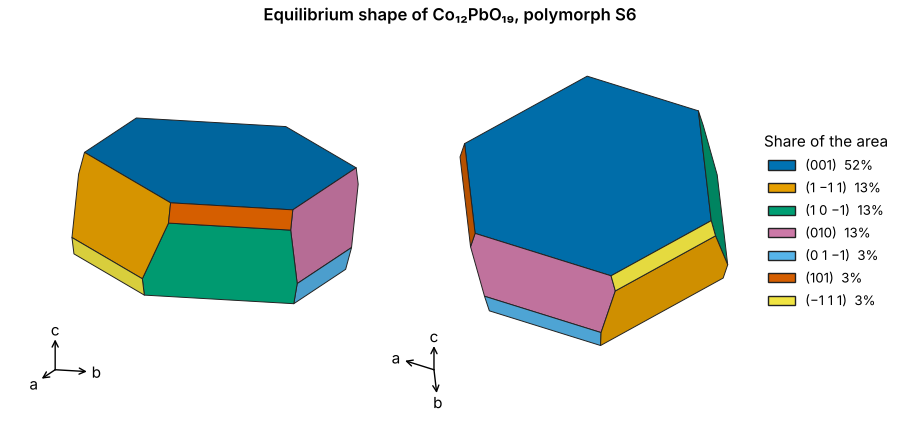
The equilibrium shape by Wulff's construction from PET-OMat's surface energies, seen from two directions. Faces that symmetry makes equal share a colour with their opposites, and the arrows are the cell's edges. It lacks (2 −1 0), (2 2 −1), (2 −4 1), (0 2 −1), which gave no usable slab.

The mean over the area is Σ share × γ = 1.100 J/m², and the faces' spread about it is 41% of that. With the distances in units of γ, the shape has an area of 30.7 and a volume of 11.25, so its shape factor A/V^(2/3) is 6.11, against (36π)^(1/3) = 4.84 for a sphere. The crystal has 9.42 Å³ an atom, so a particle whose volume is that of a cube of side L has a surface energy per atom of 68.65 meV/Å² × 6.11 × 9.42 Å³/L, which is 79 meV for 5 nm, 20 meV for 20 nm and 4 meV for 100 nm.

### Slabs in DFT

The face (001) is calculated in r²SCAN+rVV10+U, in VASP with a 600 eV cutoff. As it is calculated here the crystal is a metal, so its levels are smeared by a Gaussian of 0.1 eV, and the energies used are energy(sigma->0). Each run starts from PET-OMat's slab. After each DFT point, the next geometry is the least of PET-OMat's energy with its slope corrected to DFT's forces, within 0.2 Å.

#### The (001) face

The slab has 64 atoms in 1 repeat of the crystal, and as cut is 20.5 Å thick between its outermost atoms, with 14.4 Å of vacuum. Its surface cell is 5.603 by 5.640 Å at 119.8°, with an area of 27.43 Å², and its k-mesh is 4×4×1. The cut breaks 2 Co–O bonds and 1 Co–Co bond in each surface cell. For speed the projectors are applied in real space, here and in the crystal's run. Its two sides differ, so a dipole correction is applied, and the energy is the mean of the two. The 27 atoms nearest the middle are held.

The crystal itself is calculated first, in a cell with the same surface vectors and a 4×4×1 mesh, so that errors of the mesh cancel. VASP printed:

```
  FREE ENERGIE OF THE ION-ELECTRON SYSTEM (eV)
  ---------------------------------------------------
  free  energy   TOTEN  =      -715.36188485 eV

  energy  without entropy=     -715.30779422  energy(sigma->0) =     -715.33483954

 POSITION                                       TOTAL-FORCE (eV/Angst)
 -----------------------------------------------------------------------------------
      0.91947      0.63023     20.40658        -0.013578     -0.167192      0.073479
     -0.47953      3.10241      9.79239         0.035137      0.015515      0.433918
      5.12344     -1.75017     20.38518        -0.182873      0.497660     -0.246830
      3.90744     -0.85271     11.78423         0.095669      0.077854      0.021443
      2.32076      3.01748      9.74212         0.023969     -0.003567      0.257220
      0.77318      2.38087     18.36524        -0.142077      0.214833      0.097899
      2.32229      1.46427      7.78140        -0.003502      0.004632      0.359078
      2.32665     -1.78100     20.44658         0.018557      0.073785      0.217333
      1.11235      4.02487      0.71337        -0.225702      0.082846      0.025074
     -0.47630      1.25542     11.78308         0.002304     -0.107529      0.036723
      5.12983     -0.15251      5.14351         0.003136     -0.015883     -0.096418
      1.06977     -1.06526     15.91445         0.201686     -0.118896     -0.176930
      2.32017      3.01579     13.82231         0.078548      0.013167     -0.133738
      2.32941      3.28674      3.04563        -0.003855     -0.303852     -0.225812
     -1.73277      3.82398      7.67700         0.235229     -0.137446      0.194215
      2.32815     -0.33928     18.35039         0.028536     -0.308885      0.145948
      3.72888      0.62726     20.40159         0.061294     -0.322083     -0.040120
      0.99275      0.69780      9.73233         0.013622      0.008247      0.246759
     -0.47987      1.64292      7.67177        -0.000687      0.269551      0.198416
     -1.72537      2.37980     18.36480         0.116470      0.173846      0.072330
     -0.47086      1.42547      0.95739        -0.005948      0.227099     -0.407922
      0.74484     -0.85634     11.78376        -0.046069      0.041400      0.022174
      2.32806     -0.33941      5.26226        -0.003812     -0.190601     -0.014846
      2.32460      1.46928     15.80019        -0.011421     -0.006358     -0.308054
      3.57822     -1.06501     15.91430        -0.195421     -0.131926     -0.187483
      0.78580      2.37306      5.25112        -0.165521      0.108926     -0.026829
     -0.47789      1.65062     15.92052        -0.001083      0.252587     -0.174069
      3.86819      2.37102      5.24917         0.163692      0.115087     -0.026097
     -0.47284      3.12318      3.14245        -0.001282      0.009930     -0.292996
      3.85391      0.57132      3.09120        -0.166456      0.079491     -0.207333
      3.65413      0.70144     13.84004         0.012730     -0.004243     -0.233522
     -0.47731      3.10592     13.78852         0.028771      0.019294     -0.395924
      0.80592      0.57184      3.09247         0.173911      0.072367     -0.215475
      0.99541      0.70143     13.83942        -0.001961     -0.003411     -0.209836
     -0.47553     -0.14113     18.48180        -0.002387     -0.013834      0.289358
      0.77538      3.82505      7.67764        -0.232851     -0.142430      0.201808
     -2.05801      4.01950      0.71133         0.215950      0.063298     -0.009560
      3.65228      0.69794      9.73408        -0.006054      0.007982      0.245525
      3.72156      2.28451      8.79515         0.046132     -0.003504     -0.327993
      3.72293     -0.97671     19.49774         0.218276      0.019751      0.004247
      2.32463     -0.15900     14.78627        -0.009291     -0.033663      0.409077
     -0.47281      1.47899      4.14706        -0.006900      0.052501     -0.092400
     -0.47535     -0.15636     13.02738        -0.029077     -0.013241     -0.305302
      0.92339      2.28889     14.78389        -0.037195     -0.006226      0.418890
     -1.87361      3.91551      4.14398         0.010693      0.031142     -0.080767
      2.32653      1.45657      5.86152         0.000242      0.008551     -0.151581
     -1.87958      2.28932     14.78306        -0.000039     -0.002188      0.411069
      0.92715      3.91587      4.14381        -0.007759      0.026615     -0.070113
      2.32626      1.46901     17.72148         0.030082      0.020337      0.107273
      5.12524     -0.15846      7.06137        -0.002135      0.010958     -0.161445
      0.93067     -0.97569     19.49521        -0.044800      0.022644     -0.157522
      0.92093      2.28467      8.79479        -0.014083     -0.000310     -0.337070
      2.32234     -0.16300      8.79438         0.014550     -0.049862     -0.343055
     -0.47701      3.10401     17.13529        -0.025148     -0.060848     -0.013218
     -0.47635     -0.15805     10.53674        -0.019729     -0.015444      0.458219
     -0.47004      3.13940      1.12590        -0.006210     -0.110186     -0.059787
     -0.47838     -0.15040     16.56002         0.007351     -0.005270      0.031714
     -0.47710      3.09714      6.46528         0.010766      0.030118     -0.117285
      2.32466      1.42922     21.25880        -0.077679     -0.382093      0.544232
      5.13239     -0.11409      1.88550        -0.018126     -0.144994      0.610822
     -0.46689      3.09935     11.79596        -0.167055      0.006323     -0.081177
     -0.47569      1.49147     19.50802         0.026032      0.162899     -0.515461
      2.33291      1.42101      1.48384        -0.008768      0.040845      0.284948
      2.32570      1.46822     11.78574         0.013202     -0.056115      0.024775
 -----------------------------------------------------------------------------------
    total drift:                               -0.003817      0.026289      0.042643
```

Its 64 atoms have −715.3348 eV, or −11.17711 eV each, and its largest force is 0.669 eV/Å. Those leftover forces are taken off the slab's, and the work that they do is added back to its energy, so that only the face moves the atoms.

The slab's point 1:

```
       N       E                     dE             d eps       ncg     rms          rms(c)
DAV:   1    -0.712825638895E+03   -0.71283E+03   -0.52849E-05 11070   0.278E-01    0.107E-01
DAV:   2    -0.712828483360E+03   -0.28445E-02   -0.20684E-03 18000   0.145E+00    0.765E-01
DAV:   3    -0.712825387466E+03    0.30959E-02   -0.19591E-03 22965   0.132E+00    0.774E-02
DAV:   4    -0.712825905143E+03   -0.51768E-03   -0.19748E-04 20820   0.164E-01    0.828E-02
DAV:   5    -0.712825731819E+03    0.17332E-03   -0.36184E-05 13890   0.110E-01    0.717E-02
DAV:   6    -0.712825711885E+03    0.19934E-04   -0.33441E-05 11730   0.168E-01    0.657E-02
DAV:   7    -0.712825733063E+03   -0.21178E-04   -0.15618E-05 10725   0.695E-02    0.586E-02
DAV:   8    -0.712825866940E+03   -0.13388E-03   -0.52153E-05 11040   0.269E-01    0.493E-02
DAV:   9    -0.712826013116E+03   -0.14618E-03   -0.10669E-04 16125   0.217E-01    0.434E-02
DAV:  10    -0.712826060559E+03   -0.47443E-04   -0.19404E-04 20775   0.590E-02    0.453E-02
DAV:  11    -0.712826063511E+03   -0.29520E-05   -0.93529E-06  9720   0.459E-02
   1 F= -.71282606E+03 E0= -.71279244E+03  d E =-.672516E-01  mag=    21.7422

  FREE ENERGIE OF THE ION-ELECTRON SYSTEM (eV)
  ---------------------------------------------------
  free  energy   TOTEN  =      -712.82606351 eV

  energy  without entropy=     -712.75881195  energy(sigma->0) =     -712.79243773

 dipolmoment           0.000000      0.000000     -0.024128 electrons x Angstroem

 POSITION                                       TOTAL-FORCE (eV/Angst)
 -----------------------------------------------------------------------------------
     -2.03095      3.86100      7.29048         0.481085     -0.023739      0.355326
      1.07563      3.88450      7.29006        -0.641329     -0.110980      0.244290
     -0.45333      1.35767      7.40799         0.052948      0.857271     -0.126037
      2.32634      3.27634      9.55253        -0.004574     -0.158685     -0.183109
      3.86430      0.55526      9.55319        -0.035364      0.119811     -0.248186
      0.79461      0.55295      9.55674         0.088342      0.144310     -0.232217
     -0.47424      3.09240      9.67648         0.001541     -0.039520     -0.338208
      2.32691      4.73173     11.63893         0.004584     -0.055325     -0.156448
      3.87066      2.36272     11.74900         0.210664      0.113157     -0.096557
      0.78182      2.36543     11.74983        -0.203332      0.112843     -0.094019
     -0.47511      4.55592     11.75771         0.001789     -0.270262     -0.137386
     -0.47987      1.64292     14.17044        -0.000609      0.285010      0.171795
     -1.73277      3.82398     14.17567         0.239942     -0.131227      0.164234
      0.77538      3.82505     14.17631        -0.239349     -0.133011      0.170591
      2.32229      1.46427     14.28007        -0.007007     -0.001250      0.384065
      0.99275      0.69780     16.23100         0.018918      0.011445      0.246429
      3.65228      0.69794     16.23276        -0.012523      0.010542      0.245088
      2.32076      3.01748     16.24080         0.022989     -0.008327      0.257098
     -0.47953      3.10241     16.29107         0.034394      0.014978      0.431724
     -0.47630      1.25542     18.28176         0.002824     -0.109963      0.032858
     -2.05681      4.03852     18.28244        -0.048373      0.042430      0.016908
      1.10579      4.04215     18.28290         0.100432      0.082316      0.018285
     -0.47731      3.10592     20.28719         0.030737      0.019467     -0.364471
      2.32017      3.01579     20.32098         0.070768      0.025299     -0.137385
      0.99541      0.70143     20.33809        -0.013854     -0.011155     -0.204784
      3.65413      0.70144     20.33871         0.028218     -0.000923     -0.228695
      2.32481      1.46954     22.29181        -0.006706      0.008841     -0.439104
      0.77642      3.83065     22.42341        -0.134916     -0.100549     -0.234951
     -1.73109      3.82994     22.42384         0.129625     -0.091644     -0.233057
     -0.47791      1.65365     22.43121         0.000056      0.169463     -0.238054
     -0.47203      4.57409     24.86624        -0.003908     -0.299095      0.080759
      3.87427      2.37327     24.88628         0.096075      0.185098      0.035646
      0.78173      2.37382     24.88278        -0.087407      0.184841      0.037584
      2.33124      4.75251     25.01918        -0.010030     -0.022743      0.021693
      2.33117      3.22255     27.06950        -0.014206      0.283812     -0.187426
      3.80897      0.61986     27.05186         0.323132     -0.287070     -0.121651
      0.85466      0.62297     27.05293        -0.325743     -0.280680     -0.136171
     -0.47198      3.10366     26.95724         0.010544      0.083991     -0.117041
     -0.47107      3.16058      7.74776         0.046532     -0.358166     -0.376842
      2.33067      4.74185      8.31979         0.055629     -0.650734      0.393936
      0.92689      3.91110     10.64303         0.053810      0.092823     -0.004321
     -1.87652      3.90930     10.64431        -0.087452      0.128797     -0.035966
     -0.47355      1.45549     10.63743        -0.017716      0.029234     -0.019625
      2.32552      1.45665     12.36211         0.001565      0.012436     -0.062806
     -0.47710      3.09714     12.96395         0.001353     -0.053014     -0.076853
      2.32360      4.73640     13.56005        -0.002398      0.003017     -0.108381
     -0.47930      4.73186     15.29305         0.015695     -0.040065     -0.331587
      0.92093      2.28467     15.29347        -0.005094     -0.004821     -0.326086
      3.72156      2.28451     15.29382         0.037522     -0.008192     -0.315556
      2.32547      4.73681     17.03541        -0.016068     -0.012058      0.466461
     -0.46689      3.09935     18.29463        -0.172296      0.007165     -0.044762
      2.32647      4.73850     19.52606        -0.025743     -0.014670     -0.296513
      3.72388      2.28932     21.28173         0.050157      0.035272      0.509324
      0.92339      2.28889     21.28257        -0.071983      0.028662      0.517780
     -0.47701      4.73586     21.28494         0.001581     -0.082662      0.498372
      2.32406      4.74658     23.08887         0.009551     -0.009933      0.102090
     -0.47589      3.10736     23.65221         0.005276     -0.046624      0.143207
      2.32852      1.47269     24.19509        -0.005570      0.035891      0.379026
     -1.86173      3.92338     26.01905        -0.069377      0.072106      0.210216
      0.91900      3.92209     26.01603         0.074981      0.069191      0.255328
     -0.47173      1.49023     26.03468         0.012328     -0.042014     -0.132324
      2.33376      1.49806     27.39897        -0.030907      0.081935      0.015556
      2.32946      1.51124      7.91206        -0.032668      0.160849     -0.048389
      2.32570      1.46822     18.28441         0.010917     -0.053204      0.029298
 -----------------------------------------------------------------------------------
    total drift:                                0.049642     -0.014548      0.106082

 magnetization (x)

# of ion       s       p       d       f       tot
--------------------------------------------------
    1        0.009   0.259   0.002   0.000   0.270
    2        0.011   0.324   0.002   0.000   0.336
    3        0.010   0.210   0.001   0.000   0.221
    4        0.001   0.040   0.000   0.000   0.041
    5        0.000  -0.001   0.000   0.000  -0.001
    6        0.000   0.014   0.000   0.000   0.015
    7        0.010   0.115   0.001   0.000   0.126
    8        0.006   0.044   0.001   0.000   0.051
    9        0.005   0.037   0.002   0.000   0.045
   10        0.005   0.038   0.002   0.000   0.045
   11        0.005   0.035   0.002   0.000   0.042
   12        0.005   0.029   0.002   0.000   0.036
   13        0.005   0.030   0.002   0.000   0.037
   14        0.005   0.030   0.002   0.000   0.037
   15        0.006   0.028   0.002   0.000   0.035
   16        0.000  -0.004   0.000   0.000  -0.004
   17        0.000  -0.002   0.000   0.000  -0.002
   18        0.000  -0.004   0.000   0.000  -0.004
   19       -0.002  -0.080   0.000   0.000  -0.081
   20        0.007   0.080   0.002   0.000   0.088
   21        0.007   0.081   0.002   0.000   0.089
   22        0.007   0.082   0.002   0.000   0.091
   23       -0.002  -0.082   0.001   0.000  -0.083
   24        0.000  -0.002  -0.000   0.000  -0.002
   25        0.000  -0.002  -0.000   0.000  -0.002
   26        0.000  -0.002  -0.000   0.000  -0.002
   27        0.005   0.023   0.002   0.000   0.030
   28        0.005   0.029   0.002   0.000   0.035
   29        0.005   0.029   0.002   0.000   0.035
   30        0.005   0.028   0.002   0.000   0.035
   31        0.005   0.037   0.002   0.000   0.043
   32        0.005   0.035   0.001   0.000   0.042
   33        0.005   0.035   0.001   0.000   0.042
   34        0.005   0.015   0.002   0.000   0.021
   35        0.009   0.229   0.002   0.000   0.240
   36        0.008   0.221   0.003   0.000   0.231
   37        0.008   0.220   0.002   0.000   0.231
   38       -0.003  -0.046   0.000   0.000  -0.049
   39        0.012   0.038   2.951   0.000   3.001
   40        0.001   0.008  -0.136   0.002  -0.125
   41        0.001   0.002   0.037   0.000   0.041
   42        0.001   0.002   0.038   0.000   0.042
   43        0.001   0.003   0.024   0.000   0.027
   44        0.011   0.043   2.597   0.000   2.651
   45        0.002   0.004   0.046   0.000   0.052
   46        0.009   0.039   2.577   0.000   2.624
   47        0.001   0.002   0.012   0.000   0.015
   48        0.001   0.002   0.010   0.000   0.013
   49        0.001   0.002   0.013   0.000   0.016
   50        0.000   0.001   0.055   0.000   0.057
   51        0.008   0.025   1.828  -0.000   1.860
   52       -0.000   0.001   0.053   0.000   0.054
   53        0.001   0.002   0.012   0.000   0.015
   54        0.001   0.002   0.013   0.000   0.016
   55        0.001   0.002   0.013   0.000   0.016
   56        0.011   0.039   2.585   0.000   2.635
   57        0.001   0.003   0.030   0.000   0.034
   58        0.009   0.039   2.564   0.000   2.612
   59        0.002   0.005   0.014   0.001   0.022
   60        0.002   0.005   0.017   0.001   0.025
   61        0.002   0.005  -0.028   0.001  -0.020
   62        0.002   0.057   2.876  -0.000   2.935
   63       -0.015  -0.001  -0.000   0.000  -0.016
   64        0.008  -0.005  -0.001   0.000   0.003
--------------------------------------------------
tot          0.237   2.474  18.246   0.008  20.964
```

The whole job in r²SCAN+rVV10+U, with the crystal's run, took 280 minutes on a machine with 60 CPU cores. For each point the relaxation's driver returned the following. Its force is the largest on a free atom, after the crystal's are taken off.

| Point | Energy (eV) | Work added back (eV) | Largest force (eV/Å) | Surface energy (J/m²) | Expected further fall (J/m²) | Electronic cycles |
| --- | --- | --- | --- | --- | --- | --- |
| 1 | −712.7924 | −0.2426 | 0.692 | 0.6717 | 0.0240 | 11 |

At the lowest point, γ = (E_slab + W − N e_crystal)/2A = (−712.7924 + (−0.2426) − 64 × (−11.17711))/(2 × 27.43) = 0.04192 eV/Å², or 0.672 J/m². PET-OMat gave 0.666. The largest force on a held atom is 0.52 eV/Å. No step was taken in DFT, so this is its energy at PET-OMat's geometry, and a step is expected to gain 0.0240 J/m².

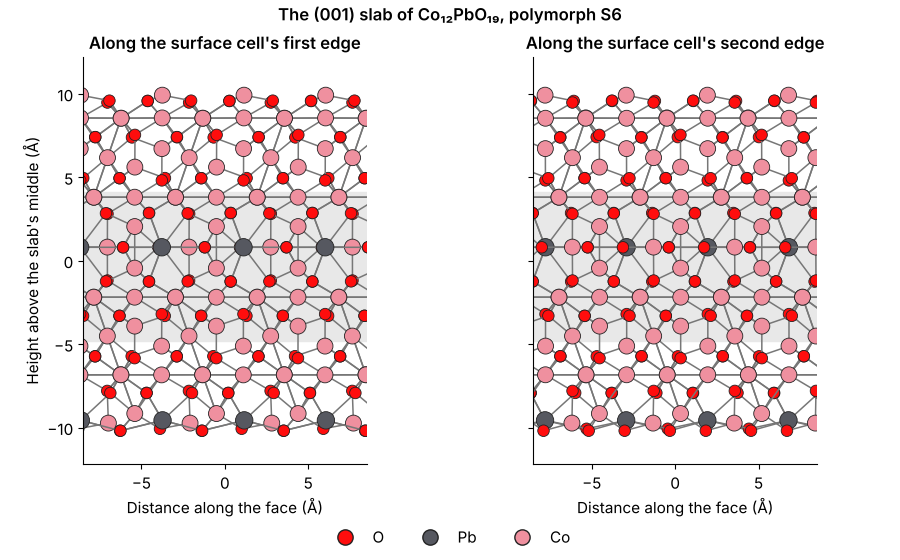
The (001) slab as PET-OMat relaxed it, seen edge on from two directions, with vacuum above and below. The grey band spans the atoms that were held where the crystal has them.

To test the thickness, the same cut is relaxed in PET-OMat with more repeats and a deeper skin of free atoms, in the cut's own symmetry. It returned:

| Atoms | Thickness (Å) | Energy (eV) | Crystal's energy per atom (eV) | γ (J/m²) |
| --- | --- | --- | --- | --- |
| 64 | 20.55 | −396.1054 | −6.224771 | 0.6659 |
| 128 | 42.52 | −794.4963 | −6.224771 | 0.6643 |
| 192 | 64.49 | −1192.8876 | −6.224771 | 0.6625 |

Once relaxed it has Co and O outermost on top and O and Co below. The atom that moved most is Co 62, by 0.37 Å. The atoms are numbered in the order of VASP's output. In the table x and y lie in the face and z is the height above the slab's middle, all in Å. The move is from the atom's place in the crystal, and a positive outward move is away from the middle. Neighbours are counted out to the bonds' cutoffs.

| Atom | x | y | z | Move | Outward | Neighbours in the crystal, as cut and relaxed |
| --- | --- | --- | --- | --- | --- | --- |
| O 1 | −2.031 | 3.861 | −10.193 | 0.180 | −0.080 | 5, 4, 4 |
| O 2 | 1.076 | 3.885 | −10.194 | 0.165 | −0.078 | 5, 4, 4 |
| O 3 | −0.453 | 1.358 | −10.076 | 0.085 | +0.048 | 4, 4, 4 |
| O 4 | 2.326 | 3.276 | −7.931 | 0.014 | −0.008 | 4, 4, 4 |
| O 5 | 3.864 | 0.555 | −7.931 | 0.041 | +0.037 | 4, 4, 4 |
| O 6 | 0.795 | 0.553 | −7.927 | 0.041 | +0.034 | 4, 4, 4 |
| O 7 | −0.474 | 3.092 | −7.807 | 0.047 | −0.035 | 4, 4, 4 |
| O 8 | 2.327 | 4.732 | −5.845 | 0.011 | +0.003 | 4, 4, 4 |
| O 9 | 3.871 | 2.363 | −5.735 | 0.009 | −0.001 | 4, 4, 4 |
| O 10 | 0.782 | 2.365 | −5.734 | 0.009 | 0.000 | 4, 4, 4 |
| O 11 | −0.475 | 4.556 | −5.726 | 0.004 | +0.003 | 4, 4, 4 |
| O 12 | −0.480 | 1.643 | −3.313 | held |  | 4, 4, 4 |
| O 13 | −1.733 | 3.824 | −3.308 | held |  | 4, 4, 4 |
| O 14 | 0.775 | 3.825 | −3.307 | held |  | 4, 4, 4 |
| O 15 | 2.322 | 1.464 | −3.204 | held |  | 4, 4, 4 |
| O 16 | 0.993 | 0.698 | −1.253 | held |  | 4, 4, 4 |
| O 17 | 3.652 | 0.698 | −1.251 | held |  | 4, 4, 4 |
| O 18 | 2.321 | 3.017 | −1.243 | held |  | 4, 4, 4 |
| O 19 | −0.480 | 3.102 | −1.193 | held |  | 4, 4, 4 |
| O 20 | −0.476 | 1.255 | 0.798 | held |  | 5, 5, 5 |
| O 21 | −2.057 | 4.039 | 0.799 | held |  | 5, 5, 5 |
| O 22 | 1.106 | 4.042 | 0.799 | held |  | 5, 5, 5 |
| O 23 | −0.477 | 3.106 | 2.803 | held |  | 4, 4, 4 |
| O 24 | 2.320 | 3.016 | 2.837 | held |  | 4, 4, 4 |
| O 25 | 0.995 | 0.701 | 2.854 | held |  | 4, 4, 4 |
| O 26 | 3.654 | 0.701 | 2.855 | held |  | 4, 4, 4 |
| O 27 | 2.325 | 1.470 | 4.808 | 0.007 | −0.007 | 4, 4, 4 |
| O 28 | 0.776 | 3.831 | 4.940 | 0.010 | +0.010 | 4, 4, 4 |
| O 29 | −1.731 | 3.830 | 4.940 | 0.011 | +0.011 | 4, 4, 4 |
| O 30 | −0.478 | 1.654 | 4.947 | 0.012 | +0.012 | 4, 4, 4 |
| O 31 | −0.472 | 4.574 | 7.383 | 0.025 | +0.017 | 4, 4, 4 |
| O 32 | 3.874 | 2.373 | 7.403 | 0.024 | +0.023 | 4, 4, 4 |
| O 33 | 0.782 | 2.374 | 7.399 | 0.022 | +0.019 | 4, 4, 4 |
| O 34 | 2.331 | 4.753 | 7.535 | 0.039 | +0.039 | 4, 4, 4 |
| O 35 | 2.331 | 3.223 | 9.586 | 0.202 | +0.186 | 3, 3, 3 |
| O 36 | 3.809 | 0.620 | 9.568 | 0.172 | +0.152 | 3, 3, 3 |
| O 37 | 0.855 | 0.623 | 9.569 | 0.161 | +0.148 | 3, 3, 3 |
| O 38 | −0.472 | 3.104 | 9.474 | 0.016 | +0.012 | 3, 3, 3 |
| Co 39 | −0.471 | 3.161 | −9.736 | 0.125 | −0.123 | 4, 4, 4 |
| Co 40 | 2.331 | 4.742 | −9.164 | 0.075 | +0.064 | 10, 9, 9 |
| Co 41 | 0.927 | 3.911 | −6.841 | 0.005 | −0.001 | 12, 12, 12 |
| Co 42 | −1.877 | 3.909 | −6.839 | 0.007 | −0.002 | 12, 12, 12 |
| Co 43 | −0.474 | 1.455 | −6.846 | 0.025 | +0.008 | 12, 12, 12 |
| Co 44 | 2.326 | 1.457 | −5.122 | 0.002 | −0.002 | 4, 4, 4 |
| Co 45 | −0.477 | 3.097 | −4.520 | held |  | 12, 12, 12 |
| Co 46 | 2.324 | 4.736 | −3.924 | held |  | 4, 4, 4 |
| Co 47 | −0.479 | 4.732 | −2.191 | held |  | 11, 11, 11 |
| Co 48 | 0.921 | 2.285 | −2.190 | held |  | 11, 11, 11 |
| Co 49 | 3.722 | 2.285 | −2.190 | held |  | 11, 11, 11 |
| Co 50 | 2.325 | 4.737 | −0.448 | held |  | 7, 7, 7 |
| Co 51 | −0.467 | 3.099 | 0.811 | held |  | 5, 5, 5 |
| Co 52 | 2.326 | 4.739 | 2.042 | held |  | 7, 7, 7 |
| Co 53 | 3.724 | 2.289 | 3.798 | held |  | 11, 11, 11 |
| Co 54 | 0.923 | 2.289 | 3.799 | held |  | 11, 11, 11 |
| Co 55 | −0.477 | 4.736 | 3.801 | held |  | 11, 11, 11 |
| Co 56 | 2.324 | 4.747 | 5.605 | 0.030 | +0.030 | 4, 4, 4 |
| Co 57 | −0.476 | 3.107 | 6.168 | 0.019 | +0.018 | 12, 12, 12 |
| Co 58 | 2.329 | 1.473 | 6.711 | 0.025 | −0.025 | 4, 4, 4 |
| Co 59 | −1.862 | 3.923 | 8.535 | 0.027 | +0.025 | 11, 11, 11 |
| Co 60 | 0.919 | 3.922 | 8.532 | 0.020 | +0.020 | 11, 11, 11 |
| Co 61 | −0.472 | 1.490 | 8.551 | 0.028 | +0.028 | 11, 11, 11 |
| Co 62 | 2.334 | 1.498 | 9.915 | 0.365 | −0.359 | 6, 3, 3 |
| Pb 63 | 2.329 | 1.511 | −9.572 | 0.115 | +0.070 | 9, 9, 9 |
| Pb 64 | 2.326 | 1.468 | 0.801 | held |  | 12, 12, 12 |

These are the cut slab's bonds that have an atom within 2 Å of the outermost ones, with the same pairs of atoms after relaxing.

| Bond | Count | Mean and range as cut (Å) | Relaxed (Å) |
| --- | --- | --- | --- |
| Co–Co | 12 | 2.819 (2.77 to 2.87) | 2.832 (2.78 to 2.88) |
| Co–O | 31 | 1.877 (1.72 to 2.02) | 1.870 (1.75 to 1.93) |
| Pb–O | 9 | 2.735 (2.37 to 2.98) | 2.728 (2.41 to 3.05) |

No surface stress is taken from this slab, since a held atom is under more than 0.5 eV/Å or has lost a neighbour.

By Tersoff and Hamann's rule, an STM's current follows the density of the states between the Fermi level and the bias, at the tip. The tip is set to follow the density that those states have on average 2.5 Å above the outermost atom, or 8 times their largest near 5 Å if that is more. From VASP's partial densities the program returned:

| States | Window on the slab's zero (eV) | Levels in it | Density followed (e/Å³) | Lowest and highest tip (Å) | Corrugation (Å) |
| --- | --- | --- | --- | --- | --- |
| filled | 0.74 to 1.24 | 166 | 1.72e−04 | 1.52 and 2.17 | 0.65 |
| empty | 1.24 to 1.74 | 38 | 3.05e−05 | 0.74 and 1.97 | at least 1.23 |

The tip is kept between −2.0 and 5 Å. An image that rests on few levels depends on the k-mesh.

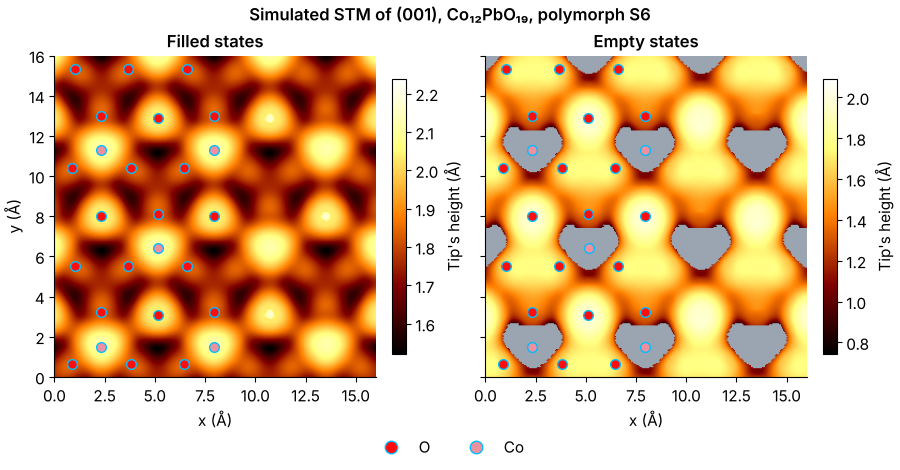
The (001) slab's upper side in a simulated constant-current STM, from its filled and empty states within 0.5 eV of the Fermi level. Heights are from the outermost atom, and the atoms within 1.2 Å of that are marked in the left half. In the grey areas the tip came within 1.5 Å of an atom, or within 0.15 Å of its lowest allowed height, before it reached that current, and gaps of under about 1 Å between such areas are grey too.

### What the slabs give

| Face | DFT (J/m²) | PET-OMat (J/m²) | Ratio | 2γ in DFT (meV/Å²) |
| --- | --- | --- | --- | --- |
| (001) | 0.672 | 0.666 | 1.01 | 83.8 |

The errors of (001) in J/m² are 0.024 for further relaxation and 0.003 for the thickness, which combine as √(0.024² + 0.003²) = 0.024. The error bars cover further relaxation and the thickness. They don't cover the mesh, any difference between the slab's and the crystal's filling of the orbitals or the functional's own error.

The least work that parts the crystal along (001) is that of making two faces, 2γ = 1.343 J/m², or less once the slab is fully relaxed.

### Result

The one face calculated in r²SCAN+rVV10+U, (001), has 0.67 ± 0.02 J/m², with Co and O outermost on top and O and Co below. Its cut breaks 2 Co–O bonds and 1 Co–Co bond in each surface cell. Making two such faces takes at most 2γ = 1.34 J/m², or 84 meV/Å². PET-OMat gives 0.67 for it. The error bars cover further relaxation and the thickness. They don't cover the mesh, any difference between the slab's and the crystal's filling of the orbitals or the functional's own error. In PET-OMat the 10 faces run from 0.67 to 1.70 J/m².

By PET-OMat's energies the equilibrium crystal has the most area on (001) (52% of its area), (1 −1 1) (13%) and (1 0 −1) (13%), with a mean of 1.10 J/m².

### Limits

The faces are clean, in vacuum and at 0 K, and have the crystal's own composition. A rearrangement that one shake missed, a reconstruction in a larger cell, another termination or adsorbed molecules could lower them. The relaxation of (001) ended with forces of up to 0.69 eV/Å. Its next step was expected to gain 0.024 J/m², and later ones could gain more. (001) has one DFT point, at PET-OMat's geometry. The two sides of (001) differ, so its energy is their mean. In the (001) slab 1 moment ended over 0.7 μB from the crystal's. The shape lacks (2 −1 0), (2 2 −1), (2 −4 1) and (0 2 −1), which gave no usable slab and might take a share of it. Spin–orbit coupling is left out, though it is strong in Pb.

The k-mesh of (001) (4×4×1) is coarse for a metal, as a run on the usual one didn't finish.

With the slabs' settings the crystal itself has forces of up to 0.67 eV/Å, so it is far from rest under U. No error bar covers that.

## Work function of Co₁₂PbO₁₉, polymorph S6

### Set-up

The slabs are cut from polymorph S6, as DFT relaxed it. All the spins start parallel, as in the crystal's lowest order by the magnetic study's r²SCAN+U in our DFT code. No other order or filling of the orbitals was tried in the slabs. Here U is 2.3 eV on Co, as calculated for polymorph S2. The crystal's cell and atoms were relaxed without U, and are kept. The slabs are those of the surface energies, with the same indices.

As it is calculated here the crystal is a metal, so it has a work function and no band edges. That is the energy from the Fermi level to the vacuum just outside a face.

### The (001) face

The slab has 64 atoms in 1 repeat of the crystal, and as cut is 20.5 Å thick. No thicker one was run in DFT.

This is VASP's electrostatic energy of an electron, averaged over planes, on the slab's own zero. Each pair is a height above the slab's middle in Å and the energy in eV.

```
−16.98 7.790; −16.48 7.790; −15.98 7.790; −15.48 7.790; −14.98 7.790; −14.48 7.790; −13.98 7.791; −13.48 7.791; −12.98 7.789; −12.48 7.782; −11.98 7.743; −11.48 7.525; −10.98 6.252; −10.48 −1.937; −9.98 −10.882; −9.48 −6.928; −8.98 −2.994; −8.48 1.365; −7.98 −7.532; −7.48 −3.706; −6.98 −6.551; −6.48 −4.853; −5.98 −7.401; −5.48 −6.781; −4.98 −2.114; −4.48 −2.591; −3.98 −2.012; −3.48 −8.283; −2.98 −5.943; −2.48 −5.622; −1.98 −6.689; −1.48 −7.978; −0.98 −6.215; −0.48 0.381; 0.02 −0.627; 0.52 −8.960; 1.02 −10.714; 1.52 −1.151; 2.02 0.381; 2.52 −4.459; 3.02 −8.837; 3.52 −6.055; 4.02 −6.225; 4.52 −3.969; 5.02 −9.095; 5.52 −1.851; 6.02 −2.970; 6.52 −2.520; 7.02 −3.428; 7.52 −8.786; 8.02 −3.003; 8.52 −7.106; 9.02 −4.873; 9.52 −11.197; 10.02 −1.025; 10.52 5.353; 11.02 7.185; 11.52 7.539; 12.02 7.612; 12.52 7.626; 13.02 7.629; 13.52 7.630; 14.02 7.630; 14.52 7.630; 15.02 7.630; 15.52 7.630; 16.02 7.630; 16.52 7.630; 17.02 7.630
```

The vacuum level, read 1.5 Å from the cell's edge, is 7.790 eV below the slab and 7.630 above it. It changes by 0.000 eV over the next 0.7 Å inward.

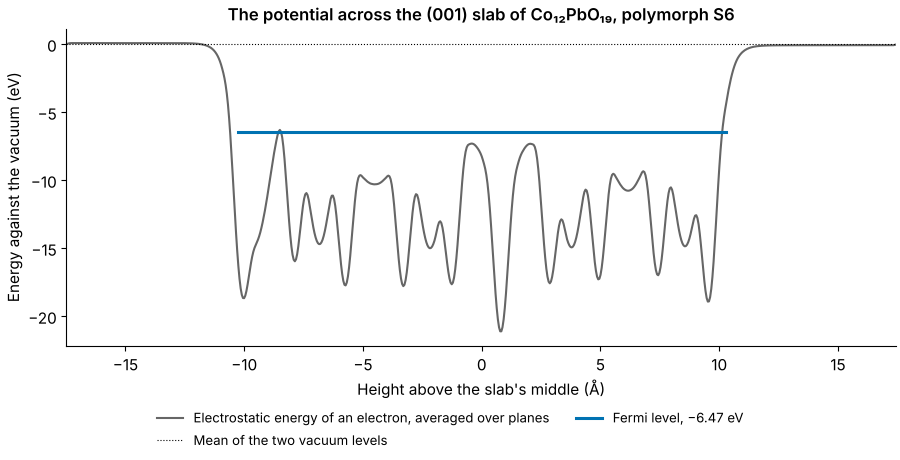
The potential across the (001) slab in r²SCAN+rVV10+U, with its Fermi level.

```
 E-fermi :   1.2446     XC(G=0):  -8.5920     alpha+bet : -7.9948
```

The slab's Fermi level is 1.245 eV, so its work function is 6.54 and 6.38 eV below and above.

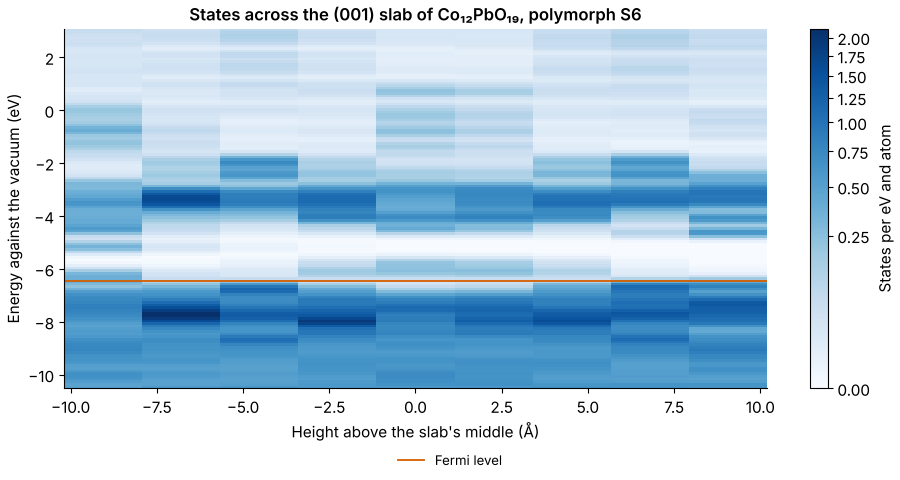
The density of states in slices across the (001) slab in r²SCAN+rVV10+U, counting only what lies within the atoms' spheres, with each atom shared between its two nearest slices. It comes from a 4×4×1 mesh with each level broadened by a Gaussian of 0.1 eV, so edges are blurred and a wide band can show false dips. The colour scale is stretched at its low end, so that faint states show.

### Result and limits

In r²SCAN+rVV10+U the work function is 6.54 and 6.38 eV on the two sides of (001). The faces are clean and in vacuum. Water, adsorbates or another termination add dipoles, which would move these levels. Spin–orbit coupling is left out. The error of U isn't in the bar. (001) is at PET-OMat's geometry, and has no error bar.

The k-mesh of (001) (4×4×1) is coarse for a metal, as a run on the usual one didn't finish.

With the slabs' settings the crystal itself has forces of up to 0.67 eV/Å, so it is far from rest under U. No error bar covers that.

## Adsorption of small molecules on Co₁₂PbO₁₉, polymorph S6

### Set-up

The slabs are cut from polymorph S6, as DFT relaxed it. Its indices are those of the surface energies.

The adsorption energy is E = E_both − E_slab − E_molecule, which is negative where the molecule binds. It bears on how the crystal takes to air, and on its use as a sensor or a catalyst.

The face is (001), on its best cut, which breaks Co–O and Co–Co bonds. It is the upper side of the (001) slab, whose other side differs and isn't searched. It is in a slab of 256 atoms whose surface cell is 11.21 by 11.28 Å at 119.8°, with one molecule in it. The sites are searched in PET-MAD, an open machine-learned potential trained on r²SCAN, with the D3 dispersion correction added. D3 alone treats Co as Cu. In each try the molecule is turned at random, lowered at a random place until it touches, and relaxed together with 4 of the slab's atoms. Those over 4 Å under the top are held. So are the magnetic atoms and their nearest neighbours, out to 1.15 times each one's shortest distance, where PET-OMat had relaxed them, since PET-MAD has no spin. Any binding to them is therefore unsure, in either direction. Water is also started split, as OH and H. A molecule counts as split if its own bonds have changed. After each try the molecule is taken away and the face relaxed again. If that lies over 0.05 eV under the clean face, the molecule has also set off a change of the face, and E_slab is the changed face's energy. A try doesn't count if it gains over 6 eV, if it only swaps an H with the slab, or if the molecule or a piece of it ends over 4.5 Å from the slab.

### The search

PET-MAD returned −1982.4923 eV for the clean slab, and the following for the molecules alone.

| Molecule | Energy (eV) | Bonds (Å) |
| --- | --- | --- |
| H₂O | −15.3019 | O–H 0.96, O–H 0.96 |
| CO₂ | −24.7570 | C–O 1.16, C–O 1.16 |
| CO | −16.0395 | O–C 1.13 |
| NH₃ | −20.7768 | N–H 1.01, N–H 1.01, N–H 1.01 |

#### H₂O

The contacts are the shortest distance from each of the molecule's elements to the slab, and name the molecule's atom first. The height is its mean above the face's outermost atom.

| Started | Ended | Energy (eV) | E_slab (eV) | Adsorption energy (eV) | Its bonds (Å) | Closest contacts (Å) | Height (Å) | Face's largest move (Å) | Counts |
| --- | --- | --- | --- | --- | --- | --- | --- | --- | --- |
| whole | whole | −1998.7774 | −1982.4923 | −0.983 | O–H 0.97, O–H 0.99 | H–O 1.77, O–Co 2.00 | 1.34 | 0.00 | yes |
| whole | whole | −1998.7774 | −1982.4923 | −0.983 | O–H 0.97, O–H 0.99 | H–O 1.77, O–Co 2.00 | 1.34 | 0.00 | yes |
| split | whole | −1998.7774 | −1982.4923 | −0.983 | O–H 0.97, O–H 0.99 | H–O 1.77, O–Co 2.00 | 1.34 | 0.00 | yes |
| whole | whole | −1998.7676 | −1982.4923 | −0.973 | O–H 0.97, O–H 0.99 | H–O 1.75, O–Co 2.00 | 1.35 | 0.00 | yes |
| whole | whole | −1998.7660 | −1982.4923 | −0.972 | O–H 0.97, O–H 0.99 | H–O 1.77, O–Co 2.00 | 1.34 | 0.00 | yes |
| split | split | −1998.2942 | −1982.4923 | −0.500 | O–H 0.96 | H–O 0.98, O–Co 1.81 | 1.28 | 0.00 | yes |
| whole | whole | −1998.2746 | −1982.4923 | −0.480 | O–H 0.96, O–H 0.98 | H–O 1.73, O–O 2.69 | 2.04 | 0.00 | yes |
| whole | whole | −1998.2081 | −1982.4923 | −0.414 | O–H 0.96, O–H 0.96 | H–O 2.24, O–O 3.02 | 2.06 | 0.00 | yes |
| whole | whole | −1998.2011 | −1982.4923 | −0.407 | O–H 0.96, O–H 0.97 | H–O 2.11, O–O 3.02 | 1.91 | 0.00 | yes |
| split | split | −1997.8851 | −1982.4923 | −0.091 | O–H 0.97 | H–O 0.98, O–Co 1.74 | 1.31 | 0.00 | yes |
| split | split | −1997.8848 | −1982.4923 | −0.091 | O–H 0.97 | H–O 0.98, O–Co 1.74 | 1.31 | 0.00 | yes |
| split | split | −1997.8502 | −1982.4923 | −0.056 | O–H 0.97 | H–O 0.98, O–Co 1.75 | 1.33 | 0.00 | yes |
| split | split | −1996.5954 | −1982.4923 | 1.199 | O–H 0.98 | H–O 0.99, O–O 2.69 | 1.68 | 0.02 | yes, though still falling |
| split | split | −1995.0574 | −1982.4923 | 2.737 | O–H 0.99 | H–Co 1.41, O–O 1.56 | 1.16 | 0.00 | yes |

#### CO₂

| Started | Ended | Energy (eV) | E_slab (eV) | Adsorption energy (eV) | Its bonds (Å) | Closest contacts (Å) | Height (Å) | Face's largest move (Å) | Counts |
| --- | --- | --- | --- | --- | --- | --- | --- | --- | --- |
| whole | whole | −2007.8055 | −1982.4923 | −0.556 | C–O 1.16, C–O 1.16 | C–O 2.67, O–O 2.93 | 2.21 | 0.00 | yes |
| whole | whole | −2007.8021 | −1982.4923 | −0.553 | C–O 1.16, C–O 1.16 | C–O 2.67, O–O 2.94 | 2.20 | 0.00 | yes |
| whole | whole | −2007.8021 | −1982.4923 | −0.553 | C–O 1.16, C–O 1.16 | C–O 2.67, O–O 2.94 | 2.20 | 0.00 | yes |
| whole | whole | −2007.7749 | −1982.4923 | −0.526 | C–O 1.16, C–O 1.16 | C–O 2.69, O–Co 2.88 | 2.25 | 0.00 | yes |
| whole | whole | −2007.7427 | −1982.4923 | −0.493 | C–O 1.16, C–O 1.16 | O–O 2.95, C–O 3.04 | 2.42 | 0.00 | yes |
| whole | whole | −2007.7332 | −1982.4923 | −0.484 | C–O 1.16, C–O 1.16 | O–O 2.99, C–O 3.02 | 2.44 | 0.00 | yes |
| whole | whole | −2007.6946 | −1982.4923 | −0.445 | C–O 1.16, C–O 1.16 | O–Co 2.86, C–O 2.98 | 2.39 | 0.00 | yes |

#### CO

| Started | Ended | Energy (eV) | E_slab (eV) | Adsorption energy (eV) | Its bonds (Å) | Closest contacts (Å) | Height (Å) | Face's largest move (Å) | Counts |
| --- | --- | --- | --- | --- | --- | --- | --- | --- | --- |
| whole | whole | −1999.6225 | −1982.4923 | −1.091 | O–C 1.14 | C–Co 1.77, O–Co 2.90 | 2.34 | 0.00 | yes |
| whole | whole | −1999.6224 | −1982.4923 | −1.091 | O–C 1.14 | C–Co 1.77, O–Co 2.90 | 2.34 | 0.00 | yes |
| whole | whole | −1999.6224 | −1982.4923 | −1.091 | O–C 1.14 | C–Co 1.77, O–Co 2.91 | 2.34 | 0.00 | yes |
| whole | whole | −1999.6224 | −1982.4923 | −1.091 | O–C 1.14 | C–Co 1.77, O–Co 2.91 | 2.34 | 0.00 | yes |
| whole | whole | −1998.7938 | −1982.4923 | −0.262 | O–C 1.13 | C–O 2.95, O–O 3.18 | 2.51 | 0.00 | yes |
| whole | whole | −1998.7665 | −1982.4923 | −0.235 | O–C 1.13 | C–O 2.85, O–O 3.15 | 2.48 | 0.00 | yes |
| whole | whole | −1998.7608 | −1982.4923 | −0.229 | O–C 1.13 | C–O 2.95, O–O 3.24 | 2.54 | 0.00 | yes |

#### NH₃

| Started | Ended | Energy (eV) | E_slab (eV) | Adsorption energy (eV) | Its bonds (Å) | Closest contacts (Å) | Height (Å) | Face's largest move (Å) | Counts |
| --- | --- | --- | --- | --- | --- | --- | --- | --- | --- |
| whole | whole | −2004.6138 | −1982.4923 | −1.345 | N–H 1.01, N–H 1.01, N–H 1.03 | H–O 1.86, N–Co 1.94 | 1.67 | 0.00 | yes |
| whole | whole | −2004.6135 | −1982.4923 | −1.344 | N–H 1.01, N–H 1.01, N–H 1.03 | H–O 1.85, N–Co 1.94 | 1.67 | 0.00 | yes |
| whole | whole | −2004.5746 | −1982.4923 | −1.306 | N–H 1.01, N–H 1.01, N–H 1.03 | H–O 1.88, N–Co 1.94 | 1.67 | 0.00 | yes |
| whole | whole | −2004.5741 | −1982.4923 | −1.305 | N–H 1.01, N–H 1.01, N–H 1.03 | H–O 1.90, N–Co 1.94 | 1.68 | 0.00 | yes |
| whole | whole | −2004.4948 | −1982.4923 | −1.226 | N–H 1.01, N–H 1.01, N–H 1.01 | N–Co 1.96, H–O 2.14 | 1.74 | 0.00 | yes |
| whole | whole | −2003.5857 | −1982.4923 | −0.317 | N–H 1.01, N–H 1.01, N–H 1.02 | H–O 1.90, N–O 2.92 | 2.37 | 0.00 | yes |
| whole | whole | −2003.5495 | −1982.4923 | −0.280 | N–H 1.01, N–H 1.01, N–H 1.01 | H–O 2.32, N–O 2.93 | 2.29 | 0.00 | yes |

For the most strongly bound try, NH₃, E = −2004.6138 − (−1982.4923) − (−20.7768) = −1.345 eV. The whole search took 11 minutes on a machine with 60 CPU cores.

### Result

| Molecule | PET-MAD (eV) | Closest contacts (Å) |
| --- | --- | --- |
| NH₃ | −1.34 | H–O 1.86, N–Co 1.94 |
| CO | −1.09 | C–Co 1.77, O–Co 2.90 |
| H₂O | −0.98 | H–O 1.77, O–Co 2.00 |
| CO₂ | −0.56 | C–O 2.67, O–O 2.93 |
| H₂O, split | −0.50 | H–O 0.98, O–Co 1.81 |

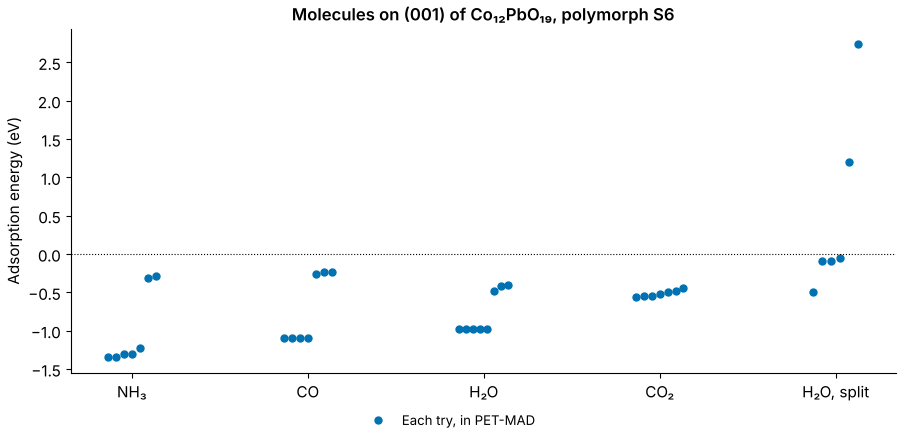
The adsorption energy at the end of each try that counts. Below zero the molecule is bound.

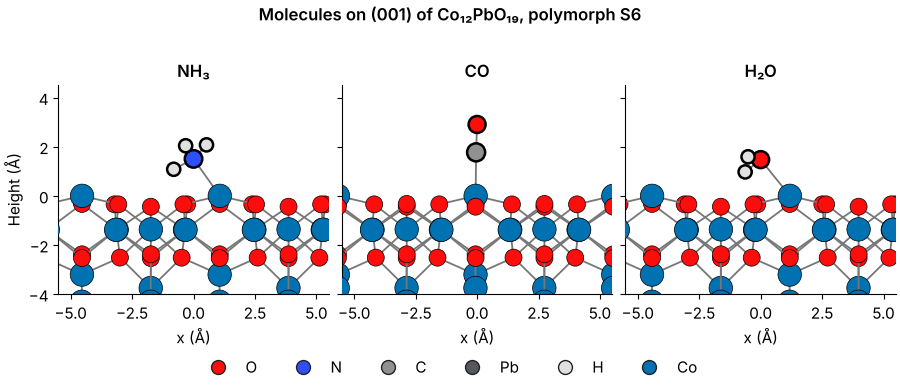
The geometries of the most strongly bound molecules in PET-MAD, seen along y, with a slice of the slab 7.2 Å deep. The molecule's atoms have heavy outlines and are drawn in front, and heights are from the face's outermost atom, which can lie outside the slice.

### Limits

These are static energies at 0 K for one molecule in each cell, with no zero-point energy or entropy. No barrier to splitting was calculated, and a search from random starts can miss the lowest site. Molecules with a spin, such as O₂, were left out, as PET-MAD has none. CO₂ was only started straight, and its lowest try stayed nearly so. Bent and bonded to the face, it might bind far more strongly. Spin–orbit coupling is left out, though it is strong in Pb. No try has a value in DFT, so these have no error bar.

